# Simulated properties of Ca2Sn5I2O6, polymorph S3

The nominal charges in Ca2Sn5I2O6 are Ca +2, Sn +2, I -1 and O -2. A structure search gave the polymorphs and their orderings their names. “The learned potential” is the interatomic potential of that search. Our DFT code, like VASP, is a plane-wave DFT code. These logs supplement a report on the compound, whose other calculations supply the inputs that aren't derived here.

S3, an ordered state, as relaxed in r²SCAN+rVV10 with no U, in fractional coordinates:
P-1; a 8.340, b 8.920, c 10.209, α 70.3, β 83.4, γ 84.3
Ca 2i 0.071 0.919 0.669
Ca 1f 0.500 0.000 0.500
Ca 1a 0.000 0.000 0.000
Sn 2i 0.699 0.828 0.845
Sn 2i 0.870 0.687 0.536
Sn 2i 0.763 0.208 0.678
Sn 2i 0.663 0.305 0.022
Sn 2i 0.643 0.869 0.235
I 2i 0.601 0.355 0.309
I 2i 0.981 0.633 0.122
O 2i 0.862 0.999 0.825
O 2i 0.066 0.844 0.466
O 2i 0.270 0.111 0.588
O 2i 0.852 0.766 0.703
O 2i 0.586 0.031 0.694
O 2i 0.763 0.082 0.125
Ca has 6 or 7 I/O at 2.24–3.45 Å; Sn has 3 I/O at 2.00–3.17 Å.
By those neighbours, the Ca polyhedra share edges with one another and form sheets; the Sn polyhedra share corners and edges with one another and form chains. All the bonds between cations and anions together form sheets.

A calculation below may use another cell or other axes, or relax the structure again.

## Charges and bonding of Ca2Sn5I2O6 in polymorph S3

It is one ordered structure, in space group P-1.

Bader's analysis divides space at the surfaces across which the electron density has no gradient, so that each nucleus has a basin. The basins were found in the density of all electrons, rebuilt from the projector-augmented waves, with the weights of Yu and Trinkle in critic2. The smooth valence density was then added up in them, since a grid can't resolve the cusps at the nuclei.

The cell has 30 atoms, and these vectors in Å, which fix the axes x, y and z and all fractional coordinates: a₁ = (8.3404, -0.0001, 0.0015); a₂ = (0.8811, 8.8763, -0.0495); a₃ = (1.1722, 3.3939, 9.5571). The density is that of r²SCAN+rVV10 in VASP at 600 eV, on a 2×2×2 mesh of k-points, and is tabulated on a grid of 120×128×150 points.

```
       N       E                     dE             d eps       ncg     rms          rms(c)
DAV:   1    -0.509063401380E+03   -0.50906E+03   -0.97211E+00  4936   0.348E+01    0.414E+00
DAV:   2    -0.508931594411E+03    0.13181E+00   -0.17472E+00  5104   0.208E+01    0.248E+00
DAV:   3    -0.508915146133E+03    0.16448E-01   -0.54661E-01  5376   0.860E+00    0.222E+00
DAV:   4    -0.508936638393E+03   -0.21492E-01   -0.14630E-01  5352   0.566E+00    0.126E+00
DAV:   5    -0.508939412190E+03   -0.27738E-02   -0.54795E-02  5304   0.410E+00    0.178E-01
DAV:   6    -0.508941173983E+03   -0.17618E-02   -0.21547E-02  5200   0.141E+00    0.278E-01
DAV:   7    -0.508941247165E+03   -0.73182E-04   -0.26590E-03  5280   0.463E-01    0.244E-01
DAV:   8    -0.508940807153E+03    0.44001E-03   -0.77864E-04  4424   0.356E-01    0.147E-01
DAV:   9    -0.508940347147E+03    0.46001E-03   -0.16713E-03  3856   0.399E-01    0.379E-02
DAV:  10    -0.508940168790E+03    0.17836E-03   -0.62178E-04  4696   0.248E-01    0.608E-02
DAV:  11    -0.508940147228E+03    0.21562E-04   -0.52930E-05  2728   0.983E-02    0.336E-02
DAV:  12    -0.508940125348E+03    0.21880E-04   -0.55843E-05  2736   0.110E-01    0.870E-03
DAV:  13    -0.508940118037E+03    0.73115E-05   -0.39754E-05  2600   0.797E-02
   1 F= -.50894012E+03 E0= -.50894012E+03  d E =-.638811E-38
```

This is critic2's table, with the atoms in order of atomic number. Volumes are in bohr³, each of 0.14818 Å³. The last column has the valence electrons in each basin, and the columns cp, ncp and mult, which label the sites, aren't used. Nor are Pop and Lap, the sums of the whole density and its Laplacian, which the cusps spoil.

```
* Integrated atomic properties
# Integrable properties 1 to 4
# Id   cp   ncp   Name  Z   mult     Volume            Pop             Lap          electrons
  1    1    1      O    8   --   1.02325832E+02  9.35795729E+00 -1.90767165E+00  7.38054347E+00
  2    2    2      O    8   --   1.03868398E+02  9.53371222E+00 -1.91158524E-01  7.36050151E+00
  3    3    3      O    8   --   1.04630705E+02  9.34262327E+00 -7.66554497E-01  7.38181106E+00
  4    4    4      O    8   --   1.12794197E+02  9.32626466E+00 -2.99216346E-01  7.33903329E+00
  5    5    2      O    8   --   1.03868398E+02  9.53371222E+00 -1.91158524E-01  7.36050151E+00
  6    6    3      O    8   --   1.04630705E+02  9.34262327E+00 -7.66554497E-01  7.38181106E+00
  7    7    4      O    8   --   1.12794197E+02  9.32626466E+00 -2.99216346E-01  7.33903329E+00
  8    8    5      O    8   --   9.87275003E+01  9.41394980E+00  9.55560115E+00  7.37250352E+00
  9    9    6      O    8   --   1.08287504E+02  9.31196973E+00  1.30005542E-01  7.35757678E+00
  10   10   1      O    8   --   1.02325832E+02  9.35795729E+00 -1.90767165E+00  7.38054347E+00
  11   11   5      O    8   --   9.87275003E+01  9.41394980E+00  9.55560115E+00  7.37250352E+00
  12   12   6      O    8   --   1.08287504E+02  9.31196973E+00  1.30005542E-01  7.35757678E+00
  13   13   7      Ca   20  --   8.61706378E+01  1.75683883E+01  1.84367361E-01  8.40229092E+00
  14   14   8      Ca   20  --   8.56034900E+01  2.95482689E+01 -1.91985454E+01  8.42868176E+00
  15   15   7      Ca   20  --   8.61706378E+01  1.75683883E+01  1.84367361E-01  8.40229092E+00
  16   16   9      Ca   20  --   8.29641767E+01  2.95621648E+01  4.55528094E-01  8.44252935E+00
  17   17   10     Sn   50  --   1.69156745E+02  4.79516696E+01 -5.15032764E-01  1.26551378E+01
  18   18   11     Sn   50  --   1.92125265E+02  4.68407775E+01  7.61847331E-01  1.26763798E+01
  19   19   12     Sn   50  --   1.85564225E+02  4.67163526E+01  7.01327994E-02  1.27091948E+01
  20   20   13     Sn   50  --   2.01922056E+02  4.71950821E+01  5.48088545E-01  1.29574150E+01
  21   21   14     Sn   50  --   1.87304498E+02  4.72698676E+01  5.41558814E-01  1.27120952E+01
  22   22   12     Sn   50  --   1.85564225E+02  4.67163526E+01  7.01327997E-02  1.27091948E+01
  23   23   13     Sn   50  --   2.01922056E+02  4.71950821E+01  5.48088544E-01  1.29574150E+01
  24   24   10     Sn   50  --   1.69156745E+02  4.79516696E+01 -5.15032763E-01  1.26551378E+01
  25   25   14     Sn   50  --   1.87304498E+02  4.72698676E+01  5.41558814E-01  1.27120952E+01
  26   26   11     Sn   50  --   1.92125265E+02  4.68407775E+01  7.61847330E-01  1.26763798E+01
  27   27   15     I    53  --   3.44063951E+02  5.18357254E+01  2.09837853E-01  7.63717300E+00
  28   28   16     I    53  --   3.10782623E+02  5.29646799E+01  1.04970302E+00  7.62273968E+00
  29   29   16     I    53  --   3.10782623E+02  5.29646799E+01  1.04970302E+00  7.62273968E+00
  30   30   15     I    53  --   3.44063951E+02  5.18357254E+01  2.09837853E-01  7.63717300E+00
------------------------------------------------------------------------------------------------
  Sum                            4.78401594E+03  8.88368473E+02 -1.79579684E-11  2.80000002E+02
```

critic2 took 10.2 s, reading the grids included, with 16 threads (AMD EPYC).

The basins hold 280.000 of the cell's 280 valence electrons, and fill 708.92 of its 708.92 Å³. An atom's charge is the valence count that the calculation gives it, less the electrons N in its basin. Its radius is that of a sphere of the basin's volume.

| Site | Atoms | Fractional position | Valence | N | Charge (e) | Volume (Å³) | Radius (Å) |
| --- | --- | --- | --- | --- | --- | --- | --- |
| Ca1 | 2 | 0.071 0.919 0.669 | 10 | 8.402 | +1.598 | 12.77 | 1.45 |
| Ca2 | 1 | 0.500 0.000 0.500 | 10 | 8.429 | +1.571 | 12.69 | 1.45 |
| Ca3 | 1 | 0.000 0.000 0.000 | 10 | 8.443 | +1.557 | 12.29 | 1.43 |
| Sn1 | 2 | 0.699 0.828 0.845 | 14 | 12.655 | +1.345 | 25.07 | 1.82 |
| Sn2 | 2 | 0.870 0.687 0.536 | 14 | 12.676 | +1.324 | 28.47 | 1.89 |
| Sn3 | 2 | 0.763 0.208 0.678 | 14 | 12.709 | +1.291 | 27.50 | 1.87 |
| Sn4 | 2 | 0.663 0.305 0.022 | 14 | 12.957 | +1.043 | 29.92 | 1.93 |
| Sn5 | 2 | 0.643 0.869 0.235 | 14 | 12.712 | +1.288 | 27.76 | 1.88 |
| I1 | 2 | 0.601 0.355 0.309 | 7 | 7.637 | -0.637 | 50.99 | 2.30 |
| I2 | 2 | 0.981 0.633 0.122 | 7 | 7.623 | -0.623 | 46.05 | 2.22 |
| O1 | 2 | 0.862 0.999 0.825 | 6 | 7.380 | -1.380 | 15.16 | 1.54 |
| O2 | 2 | 0.066 0.844 0.466 | 6 | 7.361 | -1.361 | 15.39 | 1.54 |
| O3 | 2 | 0.270 0.111 0.588 | 6 | 7.382 | -1.382 | 15.50 | 1.55 |
| O4 | 2 | 0.852 0.766 0.703 | 6 | 7.339 | -1.339 | 16.71 | 1.59 |
| O5 | 2 | 0.586 0.031 0.694 | 6 | 7.372 | -1.372 | 14.63 | 1.52 |
| O6 | 2 | 0.763 0.082 0.125 | 6 | 7.358 | -1.358 | 16.05 | 1.56 |

For an error bar the charges were found again in r²SCAN with lighter settings: 500 eV, a 2×2×2 mesh, a grid of 100×108×128 points and no rVV10.

```
* Integrated atomic properties
# Integrable properties 1 to 4
# Id   cp   ncp   Name  Z   mult     Volume            Pop             Lap          electrons
  1    1    1      O    8   --   1.02227509E+02  9.37406272E+00  3.08534214E+00  7.38025401E+00
  2    2    2      O    8   --   1.03769447E+02  9.31362532E+00  7.25630656E-01  7.36014668E+00
  3    3    3      O    8   --   1.04516379E+02  9.46860887E+00  1.50441406E+00  7.38162738E+00
  4    4    4      O    8   --   1.12780307E+02  9.41596236E+00  1.76625474E+00  7.33957503E+00
  5    5    2      O    8   --   1.03769447E+02  9.31362532E+00  7.25630656E-01  7.36014668E+00
  6    6    3      O    8   --   1.04516379E+02  9.46860887E+00  1.50441406E+00  7.38162738E+00
  7    7    4      O    8   --   1.12780307E+02  9.41596236E+00  1.76625474E+00  7.33957503E+00
  8    8    5      O    8   --   9.85469032E+01  9.31172750E+00 -1.60733662E+01  7.37166656E+00
  9    9    6      O    8   --   1.08233475E+02  9.39614688E+00  3.48866218E-02  7.35749226E+00
  10   10   1      O    8   --   1.02227509E+02  9.37406272E+00  3.08534214E+00  7.38025401E+00
  11   11   5      O    8   --   9.85469032E+01  9.31172750E+00 -1.60733662E+01  7.37166656E+00
  12   12   6      O    8   --   1.08233475E+02  9.39614688E+00  3.48866218E-02  7.35749226E+00
  13   13   7      Ca   20  --   8.63043748E+01  1.91221815E+01 -3.29098625E-01  8.40240137E+00
  14   14   8      Ca   20  --   8.57738386E+01  3.77908269E+01  3.18840395E+01  8.42820282E+00
  15   15   7      Ca   20  --   8.63043748E+01  1.91221815E+01 -3.29098625E-01  8.40240137E+00
  16   16   9      Ca   20  --   8.31424376E+01  3.78055782E+01 -5.12555036E+00  8.44289578E+00
  17   17   10     Sn   50  --   1.69277946E+02  4.75552277E+01  2.34109818E+00  1.26557351E+01
  18   18   11     Sn   50  --   1.92182801E+02  4.81731636E+01 -3.51382632E+00  1.26764354E+01
  19   19   12     Sn   50  --   1.85574605E+02  4.62501869E+01 -1.19316509E+00  1.27087910E+01
  20   20   13     Sn   50  --   2.01820912E+02  4.83187072E+01  1.22996620E+00  1.29529003E+01
  21   21   14     Sn   50  --   1.87299031E+02  4.81305424E+01 -1.72584700E+00  1.27117966E+01
  22   22   12     Sn   50  --   1.85574605E+02  4.62501869E+01 -1.19316509E+00  1.27087910E+01
  23   23   13     Sn   50  --   2.01820912E+02  4.83187072E+01  1.22996620E+00  1.29529003E+01
  24   24   10     Sn   50  --   1.69277946E+02  4.75552277E+01  2.34109818E+00  1.26557351E+01
  25   25   14     Sn   50  --   1.87299031E+02  4.81305424E+01 -1.72584700E+00  1.27117966E+01
  26   26   11     Sn   50  --   1.92182801E+02  4.81731636E+01 -3.51382632E+00  1.26764354E+01
  27   27   15     I    53  --   3.44199290E+02  5.21525171E+01 -1.06270451E+00  7.64019688E+00
  28   28   16     I    53  --   3.10816852E+02  5.17434183E+01 -1.68829409E-01  7.62542966E+00
  29   29   16     I    53  --   3.10816852E+02  5.17434183E+01 -1.68829408E-01  7.62542966E+00
  30   30   15     I    53  --   3.44199290E+02  5.21525171E+01 -1.06270451E+00  7.64019688E+00
------------------------------------------------------------------------------------------------
  Sum                            4.78401594E+03  9.11048562E+02 -7.05480119E-12  2.79999995E+02
```

critic2 took 3.9 s, reading the grids included, with 16 threads (AMD EPYC).

Then they were found with those settings in the hybrid HSE06.

```
       N       E                     dE             d eps       ncg     rms          rms(c)
DAV:   1    -0.216708087774E+03   -0.21671E+03   -0.90316E+00  4548   0.268E+01    0.166E+00
DAV:   2    -0.216853958938E+03   -0.14587E+00   -0.10093E+00  4952   0.765E+00    0.179E+00
DAV:   3    -0.216872265977E+03   -0.18307E-01   -0.10175E-01  4484   0.206E+00    0.154E+00
DAV:   4    -0.216878611709E+03   -0.63457E-02   -0.25421E-02  3500   0.136E+00    0.117E+00
DAV:   5    -0.216881133340E+03   -0.25216E-02   -0.64875E-03  2956   0.727E-01    0.883E-01
DAV:   6    -0.216882289068E+03   -0.11557E-02   -0.16960E-03  1916   0.649E-01    0.670E-01
DAV:   7    -0.216882950912E+03   -0.66184E-03   -0.16451E-03  1792   0.559E-01    0.501E-01
DAV:   8    -0.216883391784E+03   -0.44087E-03   -0.12401E-03  1688   0.558E-01    0.377E-01
DAV:   9    -0.216883706222E+03   -0.31444E-03   -0.13082E-03  1644   0.509E-01    0.279E-01
DAV:  10    -0.216883924881E+03   -0.21866E-03   -0.90603E-04  1544   0.513E-01    0.208E-01
DAV:  11    -0.216884071412E+03   -0.14653E-03   -0.62919E-04  1488   0.453E-01    0.153E-01
DAV:  12    -0.216884183908E+03   -0.11250E-03   -0.56699E-04  1440   0.466E-01    0.114E-01
DAV:  13    -0.216884273710E+03   -0.89802E-04   -0.51007E-04  1440   0.419E-01    0.833E-02
DAV:  14    -0.216884348132E+03   -0.74422E-04   -0.45699E-04  1428   0.417E-01
   1 F= -.21688435E+03 E0= -.21688435E+03  d E =-.421410E-30
```

```
* Integrated atomic properties
# Integrable properties 1 to 4
# Id   cp   ncp   Name  Z   mult     Volume            Pop             Lap          electrons
  1    1    1      O    8   --   1.02496040E+02  9.38837728E+00  2.83402800E+00  7.39413346E+00
  2    2    2      O    8   --   1.04187534E+02  9.33001739E+00  6.76375627E-01  7.37607863E+00
  3    3    3      O    8   --   1.04889250E+02  9.48421622E+00  1.60097493E+00  7.39685302E+00
  4    4    4      O    8   --   1.13042795E+02  9.42966066E+00  1.78327869E+00  7.35281653E+00
  5    5    2      O    8   --   1.04187495E+02  9.33001844E+00  6.76380429E-01  7.37607947E+00
  6    6    3      O    8   --   1.04889261E+02  9.48421690E+00  1.60109023E+00  7.39685383E+00
  7    7    4      O    8   --   1.13042789E+02  9.42966085E+00  1.78332467E+00  7.35281683E+00
  8    8    5      O    8   --   9.90082900E+01  9.32885568E+00 -1.60408303E+01  7.38836795E+00
  9    9    6      O    8   --   1.08605408E+02  9.41202075E+00 -2.94435158E-02  7.37305217E+00
  10   10   1      O    8   --   1.02496059E+02  9.38837727E+00  2.83403086E+00  7.39413346E+00
  11   11   5      O    8   --   9.90083042E+01  9.32885460E+00 -1.60408529E+01  7.38836755E+00
  12   12   6      O    8   --   1.08605812E+02  9.41202447E+00 -2.95103808E-02  7.37306093E+00
  13   13   7      Ca   20  --   8.59945168E+01  1.91055701E+01 -2.92683609E-01  8.38617356E+00
  14   14   8      Ca   20  --   8.55450935E+01  3.77772611E+01  3.17364782E+01  8.41359351E+00
  15   15   7      Ca   20  --   8.59945227E+01  1.91055712E+01 -2.92690541E-01  8.38617348E+00
  16   16   9      Ca   20  --   8.28832799E+01  3.77932314E+01 -4.28565342E+00  8.42941083E+00
  17   17   10     Sn   50  --   1.69217963E+02  4.75452297E+01  2.23737719E+00  1.26461160E+01
  18   18   11     Sn   50  --   1.91653472E+02  4.81585967E+01 -3.37367859E+00  1.26620261E+01
  19   19   12     Sn   50  --   1.85137007E+02  4.62342784E+01 -9.76277391E-01  1.26929865E+01
  20   20   13     Sn   50  --   2.00278096E+02  4.82848306E+01  1.49528868E+00  1.29193344E+01
  21   21   14     Sn   50  --   1.86581282E+02  4.81119900E+01 -1.73991674E+00  1.26935151E+01
  22   22   12     Sn   50  --   1.85137013E+02  4.62342798E+01 -9.76246908E-01  1.26929876E+01
  23   23   13     Sn   50  --   2.00277423E+02  4.82845806E+01  1.49586853E+00  1.29193201E+01
  24   24   10     Sn   50  --   1.69218078E+02  4.75452327E+01  2.23736330E+00  1.26461167E+01
  25   25   14     Sn   50  --   1.86581305E+02  4.81120121E+01 -1.73970672E+00  1.26935183E+01
  26   26   11     Sn   50  --   1.91653444E+02  4.81586071E+01 -3.37370769E+00  1.26620253E+01
  27   27   15     I    53  --   3.44877981E+02  5.21649457E+01 -1.42958650E+00  7.65310216E+00
  28   28   16     I    53  --   3.11824205E+02  5.17619682E+01 -4.70433760E-01  7.64393896E+00
  29   29   16     I    53  --   3.11824186E+02  5.17619690E+01 -4.70481584E-01  7.64393878E+00
  30   30   15     I    53  --   3.44878041E+02  5.21649417E+01 -1.43015880E+00  7.65310389E+00
------------------------------------------------------------------------------------------------
  Sum                            4.78401594E+03  9.11051397E+02  2.44666509E-11  2.79999995E+02
```

The error bar is the root of the sum of the squares of the two changes in each element's mean. It covers the settings and the choice between these two functionals, and not the choice of how to divide space. The runs have the same k-points, so it doesn't cover those either.

| Element | First run (e) | Lighter settings (e) | HSE06 (e) | ± |
| --- | --- | --- | --- | --- |
| Ca | +1.581 | +1.581 | +1.596 | 0.015 |
| Sn | +1.258 | +1.259 | +1.277 | 0.018 |
| I | -0.630 | -0.633 | -0.649 | 0.016 |
| O | -1.365 | -1.365 | -1.380 | 0.015 |

Hirshfeld's rule divides space otherwise. It shares the density at each point among the atoms in proportion to their free, neutral densities, and usually gives smaller charges. Here it was applied to the smooth valence density of the first run.

```
* Integrated atomic properties
# Integrable properties 1 to 4
# Id   cp   ncp   Name  Z   mult     Volume            Pop             Lap          electrons
  1    1    1      O    8   --   5.71917351E+01  8.36255223E+00 -2.58261923E+00  6.38169278E+00
  2    2    2      O    8   --   5.79692167E+01  8.54077000E+00 -2.62122408E+00  6.36407412E+00
  3    3    3      O    8   --   5.76731675E+01  8.34008224E+00 -2.59826222E+00  6.37587914E+00
  4    4    4      O    8   --   6.19254131E+01  8.37255268E+00 -2.45010705E+00  6.37978907E+00
  5    5    2      O    8   --   5.79692167E+01  8.54077000E+00 -2.62122408E+00  6.36407412E+00
  6    6    3      O    8   --   5.76731675E+01  8.34008224E+00 -2.59826222E+00  6.37587914E+00
  7    7    4      O    8   --   6.19254131E+01  8.37255268E+00 -2.45010705E+00  6.37978907E+00
  8    8    5      O    8   --   5.56883024E+01  8.39934896E+00 -2.66354615E+00  6.35361088E+00
  9    9    6      O    8   --   5.96614332E+01  8.32110467E+00 -2.57553099E+00  6.36269411E+00
  10   10   1      O    8   --   5.71917351E+01  8.36255223E+00 -2.58261923E+00  6.38169278E+00
  11   11   5      O    8   --   5.56883024E+01  8.39934896E+00 -2.66354615E+00  6.35361088E+00
  12   12   6      O    8   --   5.96614332E+01  8.32110467E+00 -2.57553099E+00  6.36269411E+00
  13   13   7      Ca   20  --   1.75467348E+02  1.88865306E+01  3.68206786E+00  9.70321290E+00
  14   14   8      Ca   20  --   1.79561488E+02  3.08751360E+01  3.25807874E+00  9.73022223E+00
  15   15   7      Ca   20  --   1.75467348E+02  1.88865306E+01  3.68206786E+00  9.70321290E+00
  16   16   9      Ca   20  --   1.76005998E+02  3.09266340E+01  3.16007231E+00  9.77771070E+00
  17   17   10     Sn   50  --   2.13232513E+02  4.89198995E+01  2.38765119E+00  1.36311770E+01
  18   18   11     Sn   50  --   2.41026456E+02  4.77989369E+01  2.34194342E+00  1.36428295E+01
  19   19   12     Sn   50  --   2.28719030E+02  4.76402465E+01  2.23239740E+00  1.36400524E+01
  20   20   13     Sn   50  --   2.50192373E+02  4.78963452E+01  1.26163062E+00  1.36527234E+01
  21   21   14     Sn   50  --   2.28192970E+02  4.81822940E+01  2.20746434E+00  1.36327435E+01
  22   22   12     Sn   50  --   2.28719030E+02  4.76402465E+01  2.23239740E+00  1.36400524E+01
  23   23   13     Sn   50  --   2.50192373E+02  4.78963452E+01  1.26163062E+00  1.36527234E+01
  24   24   10     Sn   50  --   2.13232513E+02  4.89198995E+01  2.38765119E+00  1.36311770E+01
  25   25   14     Sn   50  --   2.28192970E+02  4.81822940E+01  2.20746434E+00  1.36327435E+01
  26   26   11     Sn   50  --   2.41026456E+02  4.77989369E+01  2.34194342E+00  1.36428295E+01
  27   27   15     I    53  --   2.73305912E+02  5.12203975E+01 -9.60951317E-01  7.04388489E+00
  28   28   16     I    53  --   2.53978359E+02  5.24022907E+01 -8.69989333E-01  7.08167099E+00
  29   29   16     I    53  --   2.53978359E+02  5.24022907E+01 -8.69989333E-01  7.08167099E+00
  30   30   15     I    53  --   2.73305912E+02  5.12203975E+01 -9.60951317E-01  7.04388489E+00
------------------------------------------------------------------------------------------------
  Sum                            4.78401594E+03  8.88368473E+02  3.67809450E-10  2.80000002E+02
```

critic2 took 17.7 s, reading the grids included, with 16 threads (AMD EPYC).

| Element | Valence | Mean N | Hirshfeld charge (e) | Bader charge (e) |
| --- | --- | --- | --- | --- |
| Ca | 10 | 9.729 | +0.271 | +1.581 |
| Sn | 14 | 13.640 | +0.360 | +1.258 |
| I | 7 | 7.063 | -0.063 | -0.630 |
| O | 6 | 6.370 | -0.370 | -1.365 |

The nominal charges are oxidation states that were assumed with the composition, and not calculated, so they need not be this structure's. Against them the mean Bader charges are Ca +1.58 for +2 (79%), Sn +1.26 for +2 (63%), I -0.63 for -1 (63%) and O -1.37 for -2 (68%).

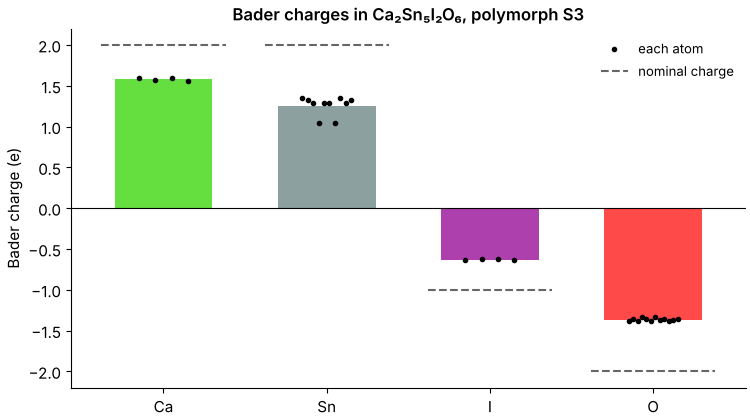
The Bader charge of each atom (dots) and each element's mean (bars), with the assumed nominal charges (dashed).

Neighbours are pairs with no third atom in the sphere that they span, and within 1.2 times either atom's nearest distance, with each distance scaled by the two covalent radii. A contact with under a fifth of the density of the densest one between the same elements is left out, as is one whose line dips twice. Along each pair's straight line the density of all electrons was interpolated, and its least value found. That lies close to the bond critical point of an unbent bond. It is low where closed shells touch, and higher where electrons are shared. Its place divides the distance into two radii.

| Pair | Distance (Å) | In the cell | Least density (e/Å³) | First radius (Å) | Second radius (Å) |
| --- | --- | --- | --- | --- | --- |
| Sn1–O4 | 1.996 | 2 | 0.767 | 1.02 | 0.98 |
| Sn2–O4 | 2.041 | 2 | 0.686 | 1.04 | 1.00 |
| Sn4–O6 | 2.051 | 2 | 0.688 | 1.05 | 1.00 |
| Sn3–O2 | 2.063 | 2 | 0.674 | 1.05 | 1.01 |
| Sn5–O3 | 2.083 | 2 | 0.645 | 1.06 | 1.02 |
| Sn1–O1 | 2.092 | 2 | 0.630 | 1.07 | 1.03 |
| Sn3–O1 | 2.120 | 2 | 0.592 | 1.08 | 1.04 |
| Sn5–O6 | 2.137 | 2 | 0.563 | 1.09 | 1.05 |
| Sn2–O3 | 2.147 | 2 | 0.552 | 1.09 | 1.05 |
| Sn2–O2 | 2.155 | 2 | 0.545 | 1.10 | 1.06 |
| Sn1–O5 | 2.161 | 2 | 0.534 | 1.10 | 1.06 |
| Sn5–O5 | 2.179 | 2 | 0.522 | 1.11 | 1.07 |
| Sn3–O5 | 2.225 | 2 | 0.470 | 1.13 | 1.09 |
| Ca3–O1 | 2.237 | 2 | 0.355 | 1.12 | 1.12 |
| Ca2–O5 | 2.289 | 2 | 0.313 | 1.14 | 1.14 |
| Ca2–O3 | 2.303 | 2 | 0.304 | 1.15 | 1.15 |
| Ca1–O4 | 2.311 | 2 | 0.298 | 1.16 | 1.16 |
| Ca1–O2 | 2.373 | 2 | 0.260 | 1.19 | 1.19 |
| Ca1–O3 | 2.385 | 2 | 0.250 | 1.19 | 1.19 |
| Ca1–O2 | 2.392 | 2 | 0.239 | 1.20 | 1.20 |
| Ca3–O6 | 2.413 | 2 | 0.233 | 1.21 | 1.21 |
| Ca1–O1 | 2.443 | 2 | 0.218 | 1.20 | 1.25 |
| Ca1–O6 | 2.641 | 2 | 0.136 | 1.29 | 1.35 |
| Sn4–I1 | 3.093 | 2 | 0.229 | 1.39 | 1.70 |
| Sn4–I2 | 3.170 | 2 | 0.206 | 1.46 | 1.71 |
| Sn1–Sn4 | 3.322 | 2 | 0.161 | 1.73 | 1.59 |
| Ca3–I2 | 3.097 | 2 | 0.148 | 1.33 | 1.77 |
| Ca2–I1 | 3.244 | 2 | 0.111 | 1.36 | 1.88 |
| Ca1–I1 | 3.455 | 2 | 0.071 | 1.45 | 2.00 |

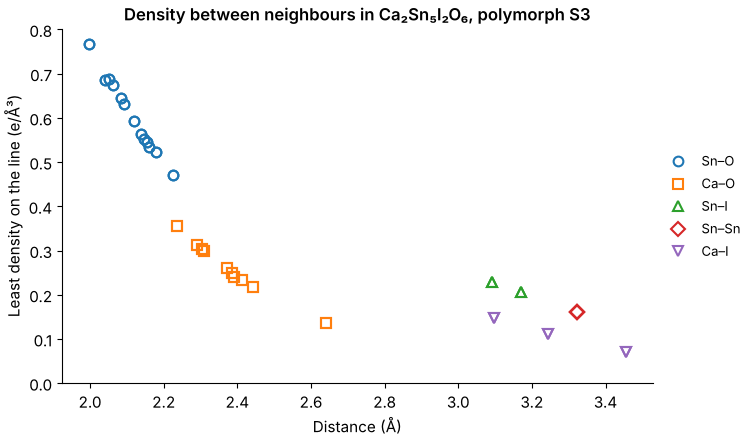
The least electron density on the straight line between each pair of neighbours, against their distance.

This is the density in e/Å³ along the densest contact of each pair of elements, against the share of the way from the first atom to the second.

| Share | Sn–O, 2.00 Å | Ca–O, 2.24 Å | Sn–I, 3.09 Å | Sn–Sn, 3.32 Å | Ca–I, 3.10 Å |
| --- | --- | --- | --- | --- | --- |
| 0.15 | 34.6 | 8.19 | 15.7 | 12.6 | 5.2 |
| 0.20 | 22.4 | 5.46 | 5.3 | 3.77 | 2.9 |
| 0.25 | 12.6 | 3.78 | 1.74 | 1.29 | 1.29 |
| 0.30 | 6.13 | 2.25 | 0.699 | 0.605 | 0.543 |
| 0.35 | 2.91 | 1.24 | 0.372 | 0.365 | 0.249 |
| 0.40 | 1.5 | 0.687 | 0.26 | 0.252 | 0.158 |
| 0.45 | 0.943 | 0.43 | 0.229 | 0.192 | 0.154 |
| 0.50 | 0.773 | 0.355 | 0.246 | 0.164 | 0.196 |
| 0.55 | 0.812 | 0.404 | 0.305 | 0.164 | 0.278 |
| 0.60 | 1.01 | 0.565 | 0.412 | 0.197 | 0.404 |
| 0.65 | 1.41 | 0.884 | 0.587 | 0.288 | 0.597 |
| 0.70 | 2.04 | 1.46 | 0.883 | 0.521 | 0.903 |
| 0.75 | 3.03 | 2.41 | 1.59 | 1.23 | 1.6 |
| 0.80 | 4.43 | 3.93 | 4.38 | 3.79 | 4.36 |
| 0.85 | 6.18 | 6.03 | 16.2 | 12.6 | 16.1 |

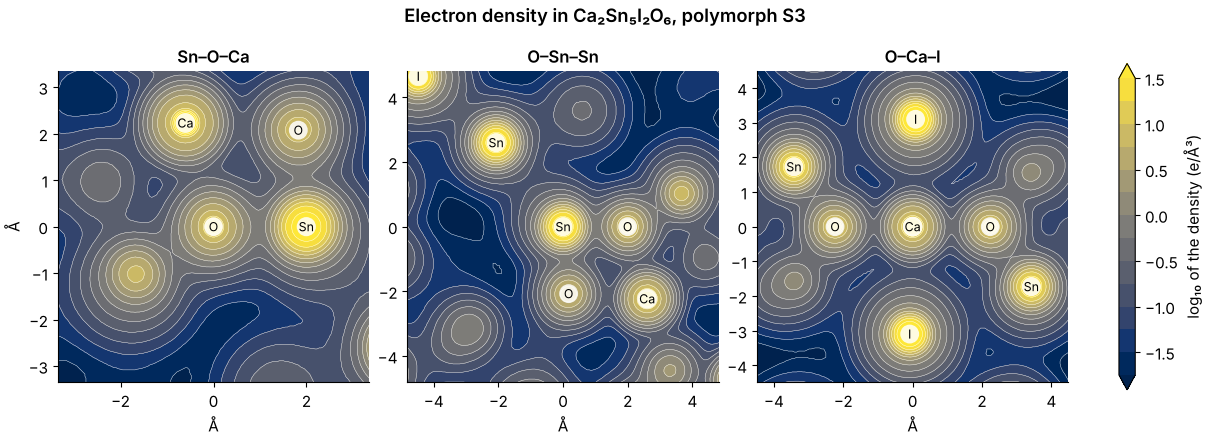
The density of all electrons in planes through Sn–O–Ca, O–Sn–Sn and O–Ca–I, with contours a quarter of a decade apart. Atoms within 0.35 Å of a plane are labelled.

The electron localisation function, ELF, is near 1 where electrons pair, 0.5 in a uniform gas, and near 0 between closed shells. It was found from the smooth valence orbitals on a grid of 50×54×64 points, so it is only qualitative near a nucleus, and means nothing inside the cores. These are its values along the same lines.

| Share | Sn–O | Ca–O | Sn–I | Sn–Sn | Ca–I |
| --- | --- | --- | --- | --- | --- |
| 0.25 | 0.03 | 0.86 | 0.24 | 0.40 | 0.82 |
| 0.30 | 0.09 | 0.85 | 0.30 | 0.48 | 0.56 |
| 0.35 | 0.17 | 0.73 | 0.26 | 0.55 | 0.17 |
| 0.40 | 0.23 | 0.41 | 0.26 | 0.66 | 0.07 |
| 0.45 | 0.26 | 0.14 | 0.36 | 0.63 | 0.16 |
| 0.50 | 0.30 | 0.09 | 0.52 | 0.47 | 0.53 |
| 0.55 | 0.42 | 0.23 | 0.68 | 0.39 | 0.78 |
| 0.60 | 0.61 | 0.54 | 0.79 | 0.34 | 0.86 |
| 0.65 | 0.76 | 0.78 | 0.84 | 0.31 | 0.88 |
| 0.70 | 0.81 | 0.86 | 0.85 | 0.35 | 0.88 |
| 0.75 | 0.79 | 0.87 | 0.83 | 0.32 | 0.85 |

| Pair | Mean ELF where the density is least |
| --- | --- |
| Sn–O | 0.27 |
| Ca–O | 0.07 |
| Sn–I | 0.36 |
| Sn–Sn | 0.43 |
| Ca–I | 0.07 |

Its maxima above 0.6 that lie over 0.45 Å from every nucleus mark bonding pairs, lone pairs, or the closed outer shell of an anion or a cation. One this close to a heavy atom can lie inside its core. In a void with almost no density the function is unreliable. Those over 0.5 Å beyond the nearest atom's covalent radius aren't listed. This is the highest beside each site.

| Nearest site | ELF | Fractional position | Distance (Å) | Next nearest | Its distance (Å) |
| --- | --- | --- | --- | --- | --- |
| I1 | 0.91 | 0.620 0.463 0.297 | 0.95 | Sn5 | 3.48 |
| I2 | 0.90 | 0.040 0.481 0.844 | 0.99 | O4 | 2.87 |
| Ca1 | 0.87 | 0.060 0.963 0.703 | 0.60 | O1 | 2.02 |
| O1 | 0.87 | 0.140 0.981 0.125 | 0.59 | Ca3 | 1.78 |
| O5 | 0.87 | 0.580 0.019 0.641 | 0.60 | Ca2 | 1.71 |
| Ca2 | 0.87 | 0.460 0.944 0.531 | 0.60 | O3 | 2.23 |
| O6 | 0.87 | 0.820 0.056 0.094 | 0.61 | Ca3 | 1.80 |
| Ca3 | 0.87 | 0.960 0.944 0.031 | 0.60 | O1 | 2.23 |
| O4 | 0.87 | 0.900 0.815 0.688 | 0.59 | Ca1 | 1.74 |
| O2 | 0.86 | 0.100 0.833 0.516 | 0.58 | Ca1 | 1.94 |
| O3 | 0.86 | 0.680 0.907 0.453 | 0.61 | Ca2 | 1.74 |
| Sn2 | 0.84 | 0.180 0.444 0.516 | 1.55 | O3 | 2.85 |
| Sn3 | 0.84 | 0.340 0.648 0.297 | 1.55 | O5 | 3.02 |
| Sn5 | 0.82 | 0.420 0.241 0.828 | 1.50 | O5 | 2.84 |
| Sn1 | 0.77 | 0.380 0.259 0.016 | 1.49 | Sn4 | 2.45 |
| Sn4 | 0.74 | 0.620 0.463 0.922 | 1.48 | I1 | 3.07 |

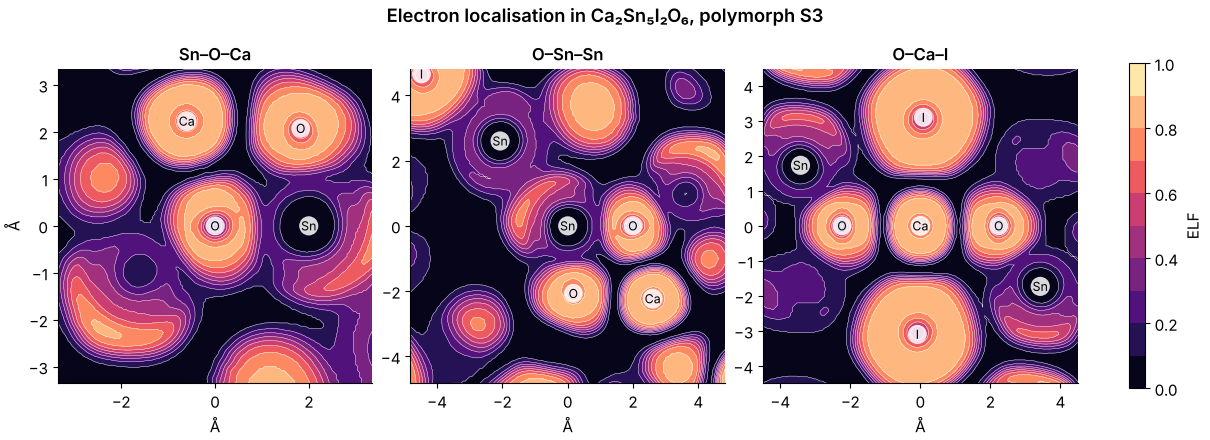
The electron localisation function of the valence electrons in planes through Sn–O–Ca, O–Sn–Sn and O–Ca–I. Atoms within 0.35 Å of a plane are labelled, and values inside their cores mean nothing. Any specks or ragged edges where the density is low are numerical noise.

VASP averages an electron's electrostatic energy in the smooth density over a small sphere round each nucleus. Between atoms of one element, a lower energy tends to bind the core electrons more tightly. It isn't a core level, which also feels exchange and correlation, and the true shape of the atom's own shells inside its sphere. So calculated core levels can split by more or less. These are VASP's values in eV, with the atoms in order of atomic number.

```
 average (electrostatic) potential at core
       1-120.1642       2-120.0656       3-120.2121       4-119.9310       5-120.0656
       6-120.2121       7-119.9310       8-120.6659       9-120.6219      10-120.1642
      11-120.6659      12-120.6219      13 -99.1573      14 -99.3448      15 -99.1573
      16 -99.1583      17 -82.1745      18 -81.7742      19 -82.0802      20 -82.9419
      21 -82.2092      22 -82.0802      23 -82.9419      24 -82.1745      25 -82.2092
      26 -81.7742      27 -97.2526      28 -96.9441      29 -96.9441      30 -97.2526
```

| Site | Energy at the core (eV) | Below the element's mean (eV) | Madelung potential of the Bader charges (V) | Of the nominal charges (V) |
| --- | --- | --- | --- | --- |
| Ca1 | -99.157 | -0.05 | -19.57 | -27.76 |
| Ca2 | -99.345 | +0.14 | -18.08 | -25.40 |
| Ca3 | -99.158 | -0.05 | -15.61 | -21.34 |
| Sn1 | -82.174 | -0.06 | -14.26 | -20.80 |
| Sn2 | -81.774 | -0.46 | -14.53 | -22.38 |
| Sn3 | -82.080 | -0.16 | -13.51 | -20.62 |
| Sn4 | -82.942 | +0.71 | -6.97 | -12.11 |
| Sn5 | -82.209 | -0.03 | -12.76 | -19.28 |
| I1 | -97.253 | +0.15 | +4.70 | +7.45 |
| I2 | -96.944 | -0.15 | +4.70 | +7.64 |
| O1 | -120.164 | -0.11 | +12.95 | +17.97 |
| O2 | -120.066 | -0.21 | +10.85 | +14.34 |
| O3 | -120.212 | -0.06 | +12.14 | +16.31 |
| O4 | -119.931 | -0.35 | +10.98 | +15.44 |
| O5 | -120.666 | +0.39 | +12.79 | +18.46 |
| O6 | -120.622 | +0.35 | +13.65 | +20.66 |

The Madelung potentials are Ewald sums over point charges at the other nuclei. A higher one binds electrons more tightly, but it leaves out the atom's own charge and the shapes of its neighbours, so it need not follow small shifts. Their energy, E = ½ Σ qV, is -8.11 eV per atom with the Bader charges and -17.14 with the nominal ones.

## Inelastic neutron scattering of polymorph S3

The phonons here are calculated in the learned interatomic potential that was used for the structure search.

A neutron that creates a phonon loses that phonon's energy, so the scattering at each momentum transfer Q maps the spectrum. For one mode of angular frequency ω and eigenvector e, the strength is |Σ b·exp(−Q·U·Q/2)·(Q·e)/√m|²·(n + 1)·ħ/(2ω). Σ runs over the primitive cell's N atoms, b is the natural element's coherent scattering length in pymatgen's table, U the atom's mean square displacement, m its mass and n the mode's occupation. The dynamical matrix is taken at Q with the atoms' positions in its phases, so e already holds the phase factor through which the atoms interfere. S(Q, E) is the sum of the strengths in an energy bin, averaged over the directions of Q, and divided by N and by the bin's width. Modes under 0.1 THz are left out.

### Polymorph S3

The phonons are the learned potential's, from a supercell of 1830 atoms. In each of 40 shells of Q, 0.25 1/Å thick, 100 vectors were drawn at random. The table gives S(Q, E) in thousandths of fm² per meV and atom, averaged over ranges of Q in 1/Å. Empty rows are skipped. Below the optical modes the scattering comes from few of the vectors, and is the least sure. Warming fills the low modes, but its thermal factor also weakens every one-phonon line, so the warm spectrum can lie under the cold one at high energies.

| Energy (meV) | 20 K, Q 0 to 2 | 20 K, Q 2 to 4 | 20 K, Q 4 to 6 | 20 K, Q 6 to 8 | 20 K, Q 8 to 10 | 300 K, Q 2 to 10 |
| --- | --- | --- | --- | --- | --- | --- |
| 0.0 to 2.3 | 2.4 | 41.6 | 83.5 | 164.2 | 202.6 | 572.3 |
| 2.3 to 4.7 | 5.6 | 60.1 | 140.9 | 257.8 | 367.6 | 577.3 |
| 4.7 to 7.0 | 3.6 | 34.1 | 83.0 | 162.2 | 239.9 | 245.5 |
| 7.0 to 9.3 | 2.8 | 30.7 | 71.6 | 139.3 | 194.9 | 173.6 |
| 9.3 to 11.7 | 2.3 | 28.7 | 62.7 | 122.9 | 184.4 | 139.6 |
| 11.7 to 14.0 | 2.4 | 22.3 | 49.8 | 103.2 | 142.8 | 90.8 |
| 14.0 to 16.3 | 1.6 | 18.8 | 40.9 | 83.5 | 118.8 | 70.2 |
| 16.3 to 18.7 | 0.8 | 9.6 | 19.5 | 39.5 | 56.6 | 32.8 |
| 18.7 to 21.0 | 0.6 | 6.7 | 16.0 | 29.8 | 44.9 | 22.6 |
| 21.0 to 23.3 | 1.4 | 12.4 | 27.6 | 48.3 | 77.8 | 34.3 |
| 23.3 to 25.7 | 0.9 | 7.7 | 19.0 | 33.5 | 48.2 | 21.6 |
| 25.7 to 28.0 | 1.6 | 11.6 | 28.7 | 51.2 | 76.0 | 31.8 |
| 28.0 to 30.3 | 0.8 | 7.0 | 18.8 | 31.8 | 45.6 | 18.8 |
| 30.3 to 32.7 | 0.6 | 4.7 | 12.8 | 21.0 | 31.3 | 12.8 |
| 32.7 to 35.0 | 1.3 | 8.7 | 22.8 | 40.1 | 59.7 | 22.6 |
| 35.0 to 37.3 | 0.6 | 4.4 | 11.3 | 21.6 | 32.1 | 12.1 |
| 37.3 to 39.7 | 0.7 | 7.3 | 16.3 | 33.2 | 42.1 | 16.9 |
| 39.7 to 42.0 | 1.4 | 10.0 | 27.0 | 47.0 | 71.2 | 25.5 |
| 42.0 to 44.3 | 0.3 | 1.7 | 4.8 | 6.6 | 11.1 | 3.8 |
| 44.3 to 46.7 | 2.9 | 17.0 | 48.7 | 83.9 | 111.9 | 41.3 |
| 46.7 to 49.0 | 1.0 | 5.7 | 14.7 | 26.5 | 37.3 | 13.1 |
| 49.0 to 51.3 | 0.6 | 3.6 | 10.2 | 16.9 | 24.0 | 8.3 |
| 51.3 to 53.7 | 1.4 | 9.2 | 24.4 | 40.0 | 60.6 | 20.5 |
| 53.7 to 56.0 | 0.5 | 3.9 | 11.1 | 17.7 | 26.2 | 9.0 |
| 56.0 to 58.3 | 1.1 | 6.6 | 17.4 | 30.3 | 48.0 | 14.8 |
| 58.3 to 60.7 | 0.6 | 3.8 | 9.7 | 17.9 | 25.8 | 8.2 |
| 60.7 to 63.0 | 0.3 | 1.8 | 5.3 | 7.8 | 11.4 | 4.0 |
| 63.0 to 65.3 | 0.7 | 4.7 | 13.2 | 22.1 | 34.9 | 11.0 |
| 65.3 to 67.7 | 0.5 | 2.9 | 8.0 | 14.6 | 21.1 | 6.8 |
| 67.7 to 70.0 | 0.8 | 3.8 | 9.1 | 16.4 | 24.9 | 8.0 |
| 70.0 to 72.3 | 1.2 | 5.6 | 14.4 | 25.6 | 39.1 | 12.1 |
| 72.3 to 74.7 | 0.5 | 1.8 | 4.8 | 7.5 | 10.9 | 3.5 |
| 74.7 to 77.0 | 0.1 | 0.4 | 1.1 | 2.2 | 2.5 | 0.8 |
| 86.3 to 88.7 | 0.8 | 3.5 | 9.1 | 15.9 | 23.1 | 6.7 |
| 88.7 to 91.0 | 0.1 | 0.6 | 1.8 | 2.5 | 3.6 | 1.1 |

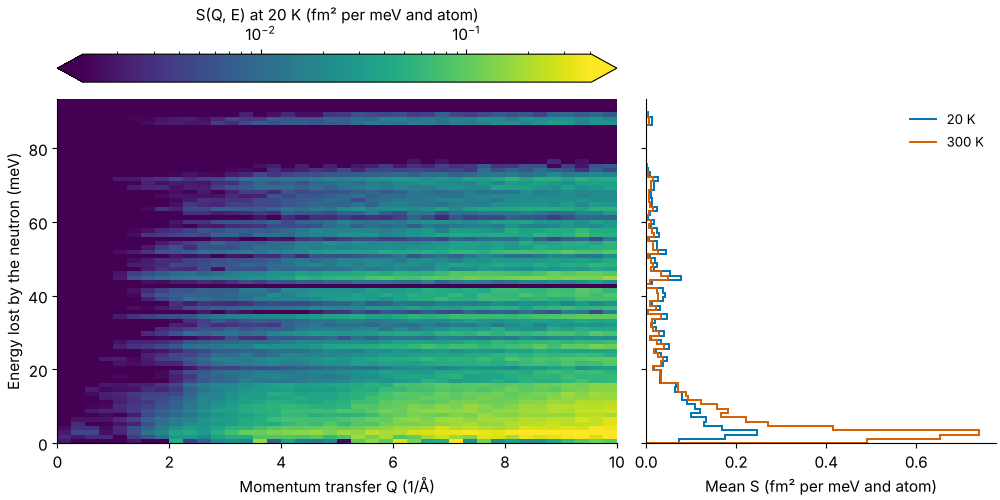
The coherent one-phonon scattering by a powder of S3 at 20 K (left, on a logarithmic scale), and its mean over Q from 2 to 10 1/Å at two temperatures (right). The speckle comes from sampling 100 vectors in each shell of Q.

These are the peaks of the mean spectrum at 20 K. A peak is a bin, 1.17 meV wide, that stands over three combined standard errors above the dip between it and any higher one. The search starts after the first bin that lies wholly above 0.1 THz, and at most the ten highest are listed.

| Energy (meV) | THz | S (fm² per meV and atom) | Standard error of S over ten batches of directions |
| --- | --- | --- | --- |
| 2.9 | 0.71 | 0.2454 | ±0.0059 |
| 8.7 | 2.12 | 0.1192 | ±0.0018 |
| 22.7 | 5.50 | 0.0452 | ±0.0012 |
| 26.2 | 6.35 | 0.0517 | ±0.0009 |
| 29.7 | 7.19 | 0.0403 | ±0.0009 |
| 34.4 | 8.32 | 0.0467 | ±0.0005 |
| 36.7 | 8.89 | 0.0297 | ±0.0007 |
| 40.2 | 9.73 | 0.0408 | ±0.0011 |
| 44.9 | 10.86 | 0.0774 | ±0.0013 |
| 51.9 | 12.55 | 0.0433 | ±0.0009 |

### Limits

As a test, six supercells were drawn from the harmonic phonons' own distribution of displacements, with zero-point motion. This is the rms force that the harmonic constants miss in them, as a share of the whole, at the first of 100, 300 and 600 K where it passes 40%. The test's supercell is smaller than the phonons', and has harmonic constants of its own. A large share need not shift an element's mean frequency much.

| T (K) | All atoms of S3 | O | Ca | Sn | I |
| --- | --- | --- | --- | --- | --- |
| 600 | 37% | 36% | 41% | 36% | 49% |

The bars cover the sampling alone. Incoherent scattering, absorption, scattering by several phonons and the modes' widths are left out, as is which Q and E an instrument can reach. With the force constants interpolated between the supercell's own wave vectors, S3 has imaginary modes down to 0.36i THz, which are left out of any sum that meets them. At q = (−1/22, −2/11, −2/11) in the conventional cell's reciprocal axes, interpolation gives 0.36i THz, and a supercell that holds that wave vector gives 0.23 THz. So that mode is an artefact of the interpolation. False softness tends to overstate the atoms' thermal motion, and makes other values that hang on the lowest modes less sure. For I in S3 49% of the rms force isn't harmonic at 600 K, so that element's motion is rough from there. No separate long-range electric term is added to the phonons, so the splitting of longitudinal from transverse optical modes is missing at Γ and rough near it.

## Local structure and the atoms' vibrations of polymorph S3

The phonons here are calculated in the learned interatomic potential that was used for the structure search.

Total scattering and X-ray absorption fine structure see distances between atoms, blurred by vibration. Neighbours tend to move together, so the blur is less than their separate motions would give. For two atoms joined by the unit vector d, the mean square relative displacement is σ² = d·U₁·d + d·U₂·d − 2⟨(d·u₁)(d·u₂)⟩, where U is an atom's own mean square displacement and the last term is summed over all the phonons with their phases.

### Polymorph S3

The phonons are the learned potential's, from a supercell of 1830 atoms and a mesh of 8×8×8 wave vectors. Distances are those of its static structure, with no thermal expansion.

#### Near contacts

Each row is a set of contacts that symmetry makes equal, in the first shell of its two elements. Two elements are listed if their shortest distance is within 1.25 times the larger of their nearest-neighbour distances. A shell ends at the widest gap in their distances that begins within 1.35 times the shortest. σ² is in Å². The last column is the share of the two atoms' separate motion at 300 K that their moving together removes.

| Pair | Length (Å) | In the primitive cell | σ² at 20 K | σ² at 100 K | σ² at 200 K | σ² at 300 K | σ² at 450 K | σ² at 600 K | Correlation |
| --- | --- | --- | --- | --- | --- | --- | --- | --- | --- |
| Ca–O | 2.242 | 2 | 0.0033 | 0.0034 | 0.0039 | 0.0048 | 0.0063 | 0.0080 | 74% |
| Ca–O | 2.298 | 2 | 0.0039 | 0.0041 | 0.0049 | 0.0061 | 0.0083 | 0.0106 | 76% |
| Ca–O | 2.303 | 2 | 0.0040 | 0.0042 | 0.0051 | 0.0065 | 0.0088 | 0.0113 | 75% |
| Ca–O | 2.310 | 2 | 0.0043 | 0.0044 | 0.0054 | 0.0068 | 0.0093 | 0.0120 | 75% |
| Ca–O | 2.381 | 2 | 0.0051 | 0.0055 | 0.0071 | 0.0093 | 0.0130 | 0.0169 | 70% |
| Ca–O | 2.381 | 2 | 0.0047 | 0.0051 | 0.0065 | 0.0084 | 0.0117 | 0.0151 | 70% |
| Ca–O | 2.395 | 2 | 0.0048 | 0.0054 | 0.0073 | 0.0097 | 0.0137 | 0.0178 | 71% |
| Ca–O | 2.408 | 2 | 0.0049 | 0.0055 | 0.0072 | 0.0095 | 0.0134 | 0.0174 | 66% |
| Ca–O | 2.447 | 2 | 0.0057 | 0.0063 | 0.0087 | 0.0117 | 0.0165 | 0.0216 | 63% |
| Ca–O | 2.650 | 2 | 0.0082 | 0.0116 | 0.0188 | 0.0269 | 0.0394 | 0.0521 | 28% |
| Sn–O | 1.988 | 2 | 0.0020 | 0.0020 | 0.0022 | 0.0025 | 0.0030 | 0.0037 | 91% |
| Sn–O | 2.031 | 2 | 0.0021 | 0.0022 | 0.0024 | 0.0028 | 0.0036 | 0.0045 | 91% |
| Sn–O | 2.041 | 2 | 0.0024 | 0.0024 | 0.0027 | 0.0031 | 0.0039 | 0.0049 | 92% |
| Sn–O | 2.052 | 2 | 0.0023 | 0.0024 | 0.0026 | 0.0030 | 0.0039 | 0.0048 | 88% |
| Sn–O | 2.071 | 2 | 0.0025 | 0.0026 | 0.0028 | 0.0033 | 0.0043 | 0.0053 | 89% |
| Sn–O | 2.082 | 2 | 0.0026 | 0.0027 | 0.0031 | 0.0037 | 0.0048 | 0.0061 | 88% |
| Sn–O | 2.106 | 2 | 0.0027 | 0.0028 | 0.0032 | 0.0039 | 0.0051 | 0.0065 | 90% |
| Sn–O | 2.129 | 2 | 0.0028 | 0.0030 | 0.0035 | 0.0043 | 0.0058 | 0.0074 | 90% |
| Sn–O | 2.138 | 2 | 0.0028 | 0.0029 | 0.0034 | 0.0042 | 0.0056 | 0.0071 | 85% |
| Sn–O | 2.143 | 2 | 0.0030 | 0.0031 | 0.0036 | 0.0044 | 0.0059 | 0.0075 | 85% |
| Sn–O | 2.157 | 2 | 0.0032 | 0.0034 | 0.0042 | 0.0053 | 0.0073 | 0.0093 | 86% |
| Sn–O | 2.164 | 2 | 0.0032 | 0.0034 | 0.0042 | 0.0052 | 0.0071 | 0.0091 | 76% |
| Sn–O | 2.213 | 2 | 0.0036 | 0.0039 | 0.0050 | 0.0064 | 0.0089 | 0.0116 | 79% |
| I–O | 3.563 | 2 | 0.0045 | 0.0070 | 0.0113 | 0.0160 | 0.0233 | 0.0307 | 56% |
| I–O | 3.590 | 2 | 0.0053 | 0.0073 | 0.0115 | 0.0163 | 0.0237 | 0.0312 | 71% |
| I–O | 3.618 | 2 | 0.0076 | 0.0126 | 0.0216 | 0.0312 | 0.0461 | 0.0611 | 30% |
| I–O | 3.716 | 2 | 0.0061 | 0.0105 | 0.0177 | 0.0255 | 0.0375 | 0.0497 | 37% |
| I–O | 3.748 | 2 | 0.0053 | 0.0102 | 0.0178 | 0.0258 | 0.0380 | 0.0503 | 43% |
| I–O | 3.874 | 2 | 0.0057 | 0.0125 | 0.0223 | 0.0325 | 0.0480 | 0.0637 | 36% |
| I–O | 3.920 | 2 | 0.0055 | 0.0091 | 0.0151 | 0.0216 | 0.0317 | 0.0420 | 47% |
| I–O | 3.979 | 2 | 0.0063 | 0.0121 | 0.0212 | 0.0307 | 0.0453 | 0.0600 | 28% |
| I–O | 3.982 | 2 | 0.0054 | 0.0087 | 0.0144 | 0.0207 | 0.0302 | 0.0400 | 49% |
| I–O | 4.034 | 2 | 0.0062 | 0.0119 | 0.0208 | 0.0302 | 0.0445 | 0.0590 | 40% |
| I–O | 4.039 | 2 | 0.0065 | 0.0122 | 0.0214 | 0.0311 | 0.0459 | 0.0608 | 22% |
| I–O | 4.232 | 2 | 0.0060 | 0.0127 | 0.0226 | 0.0329 | 0.0487 | 0.0645 | 36% |
| I–O | 4.250 | 2 | 0.0095 | 0.0252 | 0.0475 | 0.0702 | 0.1045 | 0.1390 | 5% |
| Ca–I | 3.082 | 2 | 0.0032 | 0.0043 | 0.0070 | 0.0099 | 0.0146 | 0.0192 | 74% |
| Ca–I | 3.246 | 2 | 0.0043 | 0.0068 | 0.0117 | 0.0170 | 0.0251 | 0.0333 | 64% |
| Ca–I | 3.419 | 2 | 0.0047 | 0.0092 | 0.0166 | 0.0244 | 0.0362 | 0.0481 | 37% |
| Sn–I | 3.065 | 2 | 0.0027 | 0.0044 | 0.0078 | 0.0115 | 0.0171 | 0.0227 | 85% |
| Sn–I | 3.129 | 2 | 0.0036 | 0.0079 | 0.0149 | 0.0220 | 0.0329 | 0.0438 | 49% |

Where a shell is narrow, a measurement sees its thermal σ² and the static variance of its lengths added together. By kind, and split at any gap of over 0.2 Å, these are:

| Pair | Contacts in the primitive cell | Mean length (Å) | Static variance (Å²) | Thermal σ² at 20 K (Å²) | At 300 K | Range of lengths (Å) | Range of σ² at 300 K |
| --- | --- | --- | --- | --- | --- | --- | --- |
| Ca–O from 2.24 Å | 18 | 2.352 | 0.0039 | 0.0045 | 0.0081 | 2.242 to 2.447 | 0.0048 to 0.0117 |
| Ca–O from 2.65 Å | 2 | 2.650 | 0.0000 | 0.0082 | 0.0269 | 2.650 to 2.650 | 0.0269 to 0.0269 |
| Sn–O | 26 | 2.101 | 0.0037 | 0.0027 | 0.0040 | 1.988 to 2.213 | 0.0025 to 0.0064 |
| I–O | 26 | 3.888 | 0.0483 | 0.0062 | 0.0296 | 3.563 to 4.250 | 0.0160 to 0.0702 |
| Ca–I | 6 | 3.249 | 0.0189 | 0.0041 | 0.0171 | 3.082 to 3.419 | 0.0099 to 0.0244 |
| Sn–I | 4 | 3.097 | 0.0010 | 0.0031 | 0.0168 | 3.065 to 3.129 | 0.0115 to 0.0220 |

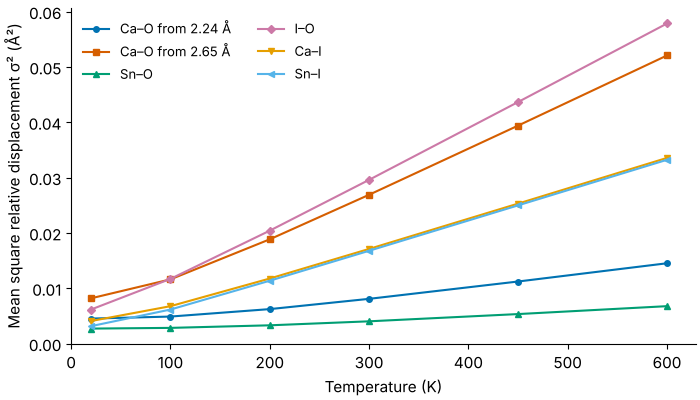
The mean σ² of each kind of near contact in S3. A stiff bond has a small value that rises slowly.

#### Pair distribution

Every pair within 13.5 Å adds a Gaussian of variance σ² at its distance. With ρᵢⱼ(r) the pairs of two elements per Å and per atom, each counted from both of its atoms, ρ the atoms per Å³ and w an element's weight, G(r) = Σ wᵢ·wⱼ·ρᵢⱼ(r)/(⟨w⟩²·r) − 4πr·ρ. Here ρ = 1/23.489. For X-rays w is taken as the atomic number, and for neutrons it is the natural element's scattering length in pymatgen's table. At 300 K, in 1/Å²:

| r (Å) | X-rays | neutrons |
| --- | --- | --- |
| 1.20 | −0.64 | −0.64 |
| 1.30 | −0.70 | −0.70 |
| 1.40 | −0.75 | −0.75 |
| 1.50 | −0.80 | −0.80 |
| 1.60 | −0.86 | −0.86 |
| 1.70 | −0.91 | −0.91 |
| 1.80 | −0.96 | −0.96 |
| 1.90 | −0.93 | −0.80 |
| 2.00 | −0.01 | 1.49 |
| 2.10 | 0.54 | 2.93 |
| 2.20 | −0.20 | 1.51 |
| 2.30 | −0.76 | 0.62 |
| 2.40 | −0.99 | 0.04 |
| 2.50 | −1.20 | −0.69 |
| 2.60 | −1.33 | −0.99 |
| 2.70 | −1.36 | −0.55 |
| 2.80 | −1.33 | −0.14 |
| 2.90 | −1.14 | −0.33 |
| 3.00 | −0.68 | −0.59 |
| 3.10 | −0.39 | −0.56 |
| 3.20 | −0.27 | −0.42 |
| 3.30 | 0.37 | −0.05 |
| 3.40 | 0.79 | 0.25 |
| 3.50 | 1.32 | 0.48 |
| 3.60 | 1.44 | 0.49 |
| 3.70 | 1.79 | 0.70 |
| 3.80 | 2.31 | 1.06 |
| 3.90 | 1.91 | 0.98 |
| 4.00 | 1.17 | 0.59 |
| 4.10 | 0.74 | 0.31 |
| 4.20 | 0.37 | 0.25 |
| 4.30 | 0.04 | 0.24 |
| 4.40 | −0.15 | 0.17 |
| 4.50 | −0.11 | 0.25 |
| 4.60 | −0.01 | 0.43 |
| 4.70 | −0.18 | 0.30 |
| 4.80 | −0.58 | −0.21 |
| 4.90 | −0.89 | −0.73 |
| 5.00 | −0.96 | −1.02 |
| 5.10 | −0.93 | −1.04 |
| 5.20 | −0.90 | −0.96 |
| 5.30 | −0.99 | −0.86 |
| 5.40 | −1.15 | −0.75 |
| 5.50 | −1.05 | −0.55 |
| 5.60 | −0.68 | −0.25 |
| 5.70 | −0.18 | 0.16 |
| 5.80 | 0.39 | 0.54 |
| 5.90 | 0.80 | 0.61 |
| 6.00 | 0.78 | 0.36 |
| 6.10 | 0.59 | 0.00 |
| 6.20 | 0.42 | −0.32 |
| 6.30 | 0.38 | −0.43 |
| 6.40 | 0.52 | −0.27 |
| 6.50 | 0.46 | −0.13 |
| 6.60 | 0.22 | −0.13 |
| 6.70 | 0.04 | −0.13 |
| 6.80 | 0.02 | −0.10 |
| 6.90 | 0.19 | −0.06 |
| 7.00 | 0.28 | −0.13 |
| 7.10 | 0.19 | −0.31 |
| 7.20 | 0.14 | −0.39 |
| 7.30 | 0.19 | −0.32 |
| 7.40 | 0.20 | −0.16 |
| 7.50 | 0.07 | 0.03 |
| 7.60 | −0.14 | 0.15 |
| 7.70 | −0.34 | 0.11 |
| 7.80 | −0.48 | −0.04 |
| 7.90 | −0.52 | −0.19 |
| 8.00 | −0.41 | −0.24 |

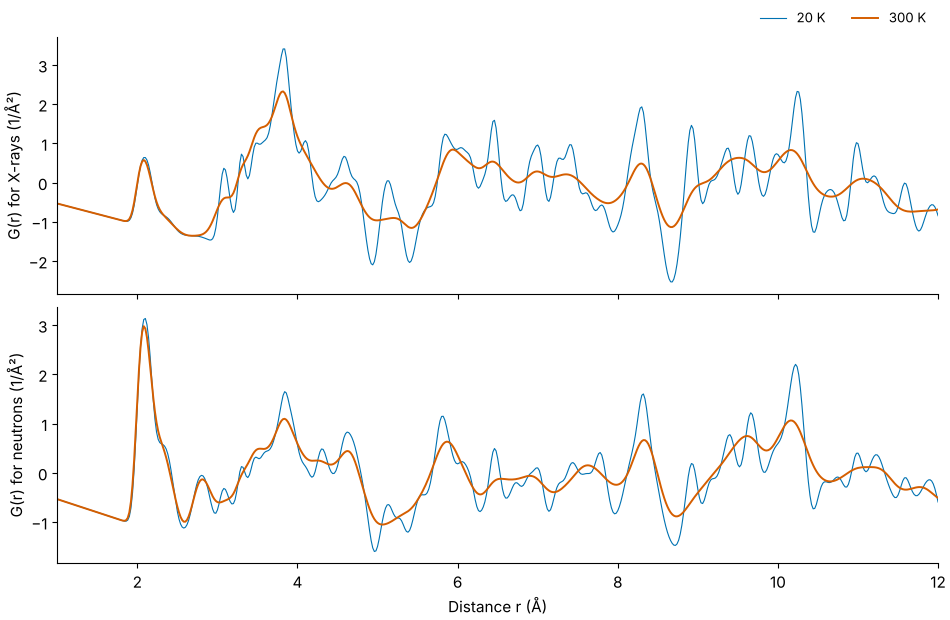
The reduced pair distribution function of S3 at 20 and 300 K, weighted for X-rays and for neutrons. The peaks' widths come from harmonic vibration alone, with no instrument's blur.

#### Kinetic energies and isotopes

An atom's kinetic energy K is half of its share of every mode's energy, and its mean force constant is its mass times its mean square angular frequency. K exceeds the classical 3kT/2 by an amount that, when hot, goes as the force constant over the mass, so among one element's sites the stiffest draws the heavy isotopes most. Modes too soft to count elsewhere are given their classical energy here. For a nominal isotope one unit heavier than the element's mean mass m, whether or not it has one, ln β = (K/kT − 3/2)/(m + 1), to first order in the mass. For the first site below at 300 K that is (51.641/25.852 − 1.5)/(16.00 + 1) = 29.27×10⁻³. Between two phases at equilibrium the difference of their 1000 ln β is the vibrational part of the fractionation, per thousand. In the heaviest elements the nucleus's size matters more.

| Element | Atoms | Nearest neighbour (Å) | K at 20 K (meV) | K at 300 K | K at 600 K | Force constant (N/m) | 1000 ln β at 300 K | At 600 K |
| --- | --- | --- | --- | --- | --- | --- | --- | --- |
| O | 2 | 2.082 | 38.266 | 51.641 | 84.401 | 178 | 29.27 | 7.79 |
| O | 2 | 2.052 | 36.758 | 50.783 | 83.936 | 165 | 27.32 | 7.26 |
| O | 2 | 2.071 | 37.443 | 51.050 | 84.060 | 169 | 27.92 | 7.40 |
| O | 2 | 1.988 | 37.236 | 52.496 | 85.081 | 198 | 31.22 | 8.56 |
| O | 2 | 2.157 | 35.566 | 49.771 | 83.341 | 149 | 25.02 | 6.58 |
| O | 2 | 2.041 | 33.966 | 49.502 | 83.247 | 148 | 24.40 | 6.48 |
| Ca | 2 | 2.310 | 19.688 | 42.445 | 79.429 | 120 | 3.45 | 0.88 |
| Ca | 1 | 2.298 | 20.002 | 42.763 | 79.601 | 131 | 3.75 | 0.96 |
| Ca | 1 | 2.242 | 21.077 | 42.987 | 79.716 | 139 | 3.96 | 1.02 |
| Sn | 2 | 1.988 | 13.575 | 41.163 | 78.798 | 237 | 0.77 | 0.20 |
| Sn | 2 | 2.031 | 12.745 | 40.845 | 78.626 | 204 | 0.67 | 0.17 |
| Sn | 2 | 2.052 | 12.500 | 40.771 | 78.587 | 196 | 0.64 | 0.17 |
| Sn | 2 | 2.041 | 8.922 | 39.892 | 78.132 | 110 | 0.36 | 0.09 |
| Sn | 2 | 2.071 | 12.401 | 40.738 | 78.567 | 193 | 0.63 | 0.16 |
| I | 2 | 3.065 | 6.208 | 39.149 | 77.742 | 38 | 0.11 | 0.03 |
| I | 2 | 3.082 | 6.508 | 39.203 | 77.770 | 43 | 0.13 | 0.03 |

### Limits

As a test, six supercells were drawn from the harmonic phonons' own distribution of displacements, with zero-point motion. This is the rms force that the harmonic constants miss in them, as a share of the whole, at the first of 100, 300 and 600 K where it passes 40%. The test's supercell is smaller than the phonons', and has harmonic constants of its own. A large share need not shift an element's mean frequency much.

| T (K) | All atoms of S3 | O | Ca | Sn | I |
| --- | --- | --- | --- | --- | --- |
| 600 | 37% | 36% | 41% | 36% | 49% |

The motion is harmonic, so the peaks are symmetric. These values have no error bar of their own. With the force constants interpolated between the supercell's own wave vectors, S3 has imaginary modes down to 0.36i THz, which are left out of any sum that meets them. At q = (−1/22, −2/11, −2/11) in the conventional cell's reciprocal axes, interpolation gives 0.36i THz, and a supercell that holds that wave vector gives 0.23 THz. So that mode is an artefact of the interpolation. False softness tends to overstate the atoms' thermal motion, and makes other values that hang on the lowest modes less sure. For I in S3 49% of the rms force isn't harmonic at 600 K, so that element's motion is rough from there. No separate long-range electric term is added to the phonons, so the splitting of longitudinal from transverse optical modes is missing at Γ and rough near it. A shell ends at the widest gap in its distances that begins within 1.35 times the shortest. For loose contacts a small change of structure can move that end far, so their counts and means can't be compared between polymorphs. The I–O contacts stop at 4.250 Å, and the next is at 4.564 Å.

## Optical properties of Ca2Sn5I2O6 in polymorph S3

It is one ordered structure, in space group P-1.

#### Set-up

The cell has 30 atoms, and these vectors in Å, which fix the axes x, y and z and all fractional coordinates: a₁ = (8.3404, -0.0001, 0.0015); a₂ = (0.8811, 8.8763, -0.0495); a₃ = (1.1722, 3.3939, 9.5571). The ground state is that of r²SCAN+rVV10 in VASP, at 600 eV on a 2×2×2 mesh, with 280 valence electrons.

```
       N       E                     dE             d eps       ncg     rms          rms(c)
DAV:   1    -0.509072328108E+03   -0.50907E+03   -0.97863E+00  4928   0.350E+01    0.417E+00
DAV:   2    -0.508931590597E+03    0.14074E+00   -0.17613E+00  5168   0.209E+01    0.248E+00
DAV:   3    -0.508915121699E+03    0.16469E-01   -0.55893E-01  5376   0.868E+00    0.223E+00
DAV:   4    -0.508936742562E+03   -0.21621E-01   -0.14968E-01  5344   0.573E+00    0.127E+00
DAV:   5    -0.508939354310E+03   -0.26117E-02   -0.54955E-02  5288   0.415E+00    0.175E-01
DAV:   6    -0.508941185369E+03   -0.18311E-02   -0.22021E-02  5200   0.141E+00    0.282E-01
DAV:   7    -0.508941278947E+03   -0.93577E-04   -0.27197E-03  5304   0.466E-01    0.250E-01
DAV:   8    -0.508940835582E+03    0.44336E-03   -0.76123E-04  4400   0.364E-01    0.157E-01
DAV:   9    -0.508940355314E+03    0.48027E-03   -0.18272E-03  3880   0.427E-01    0.394E-02
DAV:  10    -0.508940181074E+03    0.17424E-03   -0.63861E-04  4720   0.253E-01    0.620E-02
DAV:  11    -0.508940147309E+03    0.33765E-04   -0.57742E-05  2832   0.932E-02    0.370E-02
DAV:  12    -0.508940130236E+03    0.17073E-04   -0.57704E-05  2712   0.120E-01    0.906E-03
DAV:  13    -0.508940116383E+03    0.13854E-04   -0.64973E-05  2936   0.788E-02    0.112E-02
DAV:  14    -0.508940107532E+03    0.88503E-05   -0.68782E-06  2064   0.580E-02
   1 F= -.50894011E+03 E0= -.50894011E+03  d E =-.296357E-35
```

Its density was then held while many empty bands were found on other meshes. ε₂ is the sum of the squared dipoles of all the vertical transitions at each energy, broadened by Gaussians of 0.1 eV, since tetrahedra need too much memory in so large a cell. This treats electrons and holes as independent, so it has no excitons, no local fields and no transitions that need a phonon. These are the optical run's main settings.

```
ENCUT = 600
NBANDS = 344
ISMEAR = 0
SIGMA = 0.1
METAGGA = R2SCAN
LUSE_VDW = True
BPARAM = 11.95
CPARAM = 0.0093
ICHARG = 11
LOPTICS = True
OMEGAMAX = 120
NEDOS = 12001
CSHIFT = 1e-06
```

#### Convergence

Both meshes are moved off Γ by half a step, along each axis that has more than one point. A point that lies right on a light band's edge gives that edge too much weight. Here the edge isn't at Γ, so the mesh whose least direct gap is nearer the true one may overshoot, and the other fall short.

On the 3×3×3 mesh VASP's real part begins with the static tensor:

```
  frequency dependent      REAL DIELECTRIC FUNCTION (independent particle, no local field effects) density-density
     E(ev)        X           Y           Z
    0.000000    6.128371    4.827617    5.619676
```

On the 4×4×4 mesh VASP's real part begins with the static tensor:

```
  frequency dependent      REAL DIELECTRIC FUNCTION (independent particle, no local field effects) density-density
     E(ev)        X           Y           Z
    0.000000    6.147545    4.827994    5.626098
```

| Mesh | Distinct points | Bands | Complete to (eV) | Least direct gap (eV) | ε₁(0) along x | Along y | Along z | Mean |
| --- | --- | --- | --- | --- | --- | --- | --- | --- |
| 3×3×3 | 14 | 352 | 23.59 | 1.889 | 6.126 | 4.827 | 5.619 | 5.524 |
| 4×4×4 | 32 | 352 | 23.51 | 1.831 | 6.146 | 4.827 | 5.625 | 5.533 |

A run is complete up to its top band's lowest level, measured from the valence top. VASP rounds the number of bands up to suit its processors, so two meshes can have unlike numbers. The finer mesh is the one used from here on. As a check, the static limit was also summed directly from the dipoles at the mesh's points, as ε = 1 + (8π e²/V) Σ w r²/ΔE, where r² is the squared dipole as a mean over x, y and z, with e² = 14.400 eV Å, V = 708.92 Å³ and w each point's weight with its spins. That gives 5.533, against 5.534 from VASP. Up to 21 eV, where both runs are complete, this sum is 5.405 on the coarser mesh and 5.413 on the finer. The table shows how this sum and the oscillator strengths build up with the transitions' energy.

| Up to (eV) | ε₁(0) so far | Electrons' worth of strength |
| --- | --- | --- |
| 2 | 1.012 | 0.02 |
| 3 | 1.587 | 2.13 |
| 4 | 2.527 | 7.97 |
| 5 | 3.226 | 15.22 |
| 6 | 3.765 | 23.57 |
| 7 | 4.189 | 32.74 |
| 8 | 4.513 | 42.07 |
| 9 | 4.741 | 50.44 |
| 10 | 4.904 | 58.00 |
| 12 | 5.142 | 72.60 |
| 14 | 5.264 | 82.99 |
| 16 | 5.331 | 90.68 |
| 18 | 5.373 | 96.94 |
| 20 | 5.402 | 102.30 |
| 22 | 5.423 | 106.90 |
| 24 | 5.439 | 111.45 |
| 26 | 5.458 | 117.44 |
| 28 | 5.487 | 128.23 |
| 30 | 5.503 | 135.08 |
| all | 5.533 | 156.23 |

A complete set of bands would give about the cell's 280 electrons, so 124 are missing, all in transitions above 23.51 eV. One electron's strength at the energy ΔE adds (4π e² ħ²/mV)/ΔE² = 1.94 eV²/ΔE² to the static permittivity. So the permittivity here is too low, by at most 124 × 1.94/23.51² = 0.44, and by less as far as those transitions lie higher.

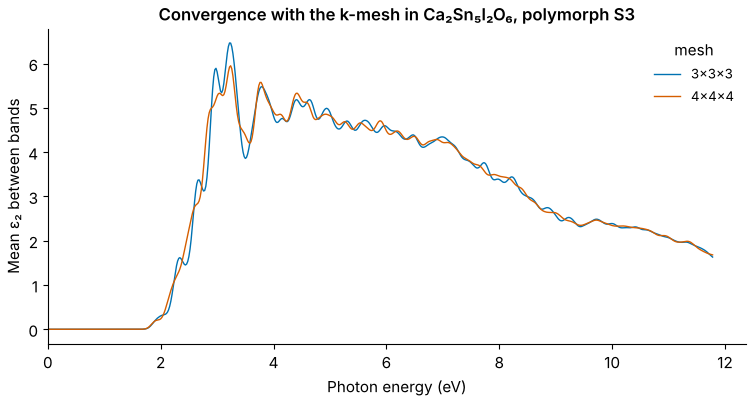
The mean ε₂ of transitions between bands on each k-mesh, as calculated, with no shift and no further smoothing.

#### The gap

The band edges were sought on the finer mesh and in a further run at the held density, at Γ and at the band edges' own points. These are VASP's levels in eV round the gap, where the edges and the least direct gap lie.

```
 k-point     2 :      -0.5000   -0.5000    0.0000
  band No.  band energies     occupation
    139       2.6630      2.00000
    140       3.1000      2.00000
    141       4.8804      0.00000
    142       5.2433      0.00000
 k-point     3 :      -0.2500   -0.2500    0.0000
  band No.  band energies     occupation
    139       2.8603      2.00000
    140       2.9086      2.00000
    141       4.8476      0.00000
    142       5.2802      0.00000
```

So r²SCAN+rVV10 has the valence top at (-0.5, -0.5, 0) and the conduction bottom at (-0.25, -0.25, 0), and its gap is 4.8476 − 3.1000 = 1.748 eV. The least direct gap is 1.780 eV, at (-0.5, -0.5, 0).

A semilocal functional tends to make gaps too narrow, so the levels were calculated again in the hybrid HSE06. A gap needs fewer k-points than a spectrum does. It was run at 500 eV on a 2×2×2 mesh, with the band edges' own points added at no weight where the mesh lacks them. r²SCAN was run first with the same settings and no rVV10, to give the starting orbitals and a gap to compare with.

```
 k-point     4 :       0.5000    0.5000    0.0000
  band No.  band energies     occupation
    139       2.6777      2.00000
    140       3.1130      2.00000
    141       4.9270      0.00000
    142       5.2877      0.00000
 k-point     9 :      -0.2500   -0.2500    0.0000
  band No.  band energies     occupation
    139       2.8738      2.00000
    140       2.9243      2.00000
    141       4.8990      0.00000
    142       5.3199      0.00000
```

Its gap is 4.8990 − 3.1130 = 1.786 eV, and its least direct gap among these few points 1.814 eV. The hybrid then took these settings and cycles.

```
ENCUT = 500
NBANDS = 160
GGA = PE
LHFCALC = True
HFSCREEN = 0.20787
PRECFOCK = Fast
```

```
       N       E                     dE             d eps       ncg     rms          rms(c)
DAV:   1    -0.216723034993E+03   -0.21672E+03   -0.91967E+00  5120   0.261E+01    0.190E+00
DAV:   2    -0.216856919536E+03   -0.13388E+00   -0.88132E-01  5744   0.711E+00    0.178E+00
DAV:   3    -0.216873141054E+03   -0.16222E-01   -0.82613E-02  5760   0.209E+00    0.150E+00
DAV:   4    -0.216878696414E+03   -0.55554E-02   -0.18275E-02  4032   0.127E+00    0.113E+00
DAV:   5    -0.216881147427E+03   -0.24510E-02   -0.50568E-03  3632   0.685E-01    0.850E-01
DAV:   6    -0.216882455904E+03   -0.13085E-02   -0.19610E-03  3168   0.573E-01    0.639E-01
DAV:   7    -0.216883170312E+03   -0.71441E-03   -0.70706E-04  2112   0.481E-01    0.478E-01
DAV:   8    -0.216883582252E+03   -0.41194E-03   -0.68546E-04  1904   0.459E-01    0.357E-01
DAV:   9    -0.216883863623E+03   -0.28137E-03   -0.87095E-04  2000   0.466E-01
   1 F= -.21688386E+03 E0= -.21688386E+03  d E =-.739072E-22
```

These are its levels at every point that was run.

```
 k-point     1 :       0.0000    0.0000    0.0000
  band No.  band energies     occupation
    139       2.5029      2.00000
    140       2.7180      2.00000
    141       5.0955      0.00000
    142       5.4054      0.00000
 k-point     2 :       0.5000    0.0000    0.0000
  band No.  band energies     occupation
    139       2.5997      2.00000
    140       2.7326      2.00000
    141       5.0415      0.00000
    142       5.4820      0.00000
 k-point     3 :       0.0000    0.5000    0.0000
  band No.  band energies     occupation
    139       2.5210      2.00000
    140       2.5556      2.00000
    141       5.1764      0.00000
    142       5.2745      0.00000
 k-point     4 :       0.5000    0.5000    0.0000
  band No.  band energies     occupation
    139       2.3779      2.00000
    140       2.8460      2.00000
    141       5.0654      0.00000
    142       5.4380      0.00000
 k-point     5 :       0.0000    0.0000    0.5000
  band No.  band energies     occupation
    139       2.4798      2.00000
    140       2.6665      2.00000
    141       5.1936      0.00000
    142       5.6559      0.00000
 k-point     6 :       0.5000    0.0000    0.5000
  band No.  band energies     occupation
    139       2.4847      2.00000
    140       2.6711      2.00000
    141       5.4300      0.00000
    142       5.8646      0.00000
 k-point     7 :       0.0000    0.5000    0.5000
  band No.  band energies     occupation
    139       2.4709      2.00000
    140       2.6873      2.00000
    141       5.3964      0.00000
    142       5.5174      0.00000
 k-point     8 :       0.5000    0.5000    0.5000
  band No.  band energies     occupation
    139       2.4635      2.00000
    140       2.6573      2.00000
    141       5.4991      0.00000
    142       5.7566      0.00000
 k-point     9 :      -0.2500   -0.2500    0.0000
  band No.  band energies     occupation
    139       2.5913      2.00000
    140       2.6040      2.00000
    141       5.0382      0.00000
    142       5.4769      0.00000
```

The valence top lies at (0.5, 0.5, 0) and the conduction bottom at (-0.25, -0.25, 0), so the gap is 5.0382 − 2.8460 = 2.192 eV. Among these points the least direct gap is 2.219 eV, at (0.5, 0.5, 0). At the same settings the hybrid thus changes the gap by +0.406 eV. Those settings, with no rVV10, a lower cutoff and fewer points, take the gap from r²SCAN+rVV10's 1.748 to 1.786 eV, which no error bar here covers. Against the gap of the spectrum's own bands, HSE06's lies 2.1922 − 1.7476 = 0.4446 eV higher. Moving all their empty levels up by that puts their least direct gap at 1.780 + 0.445 = 2.23 eV.

For an error bar both were run again on a 1×1×1 mesh. First r²SCAN, then HSE06:

```
 k-point     2 :      -0.5000   -0.5000    0.0000
  band No.  band energies     occupation
    139       2.6777      2.00000
    140       3.1184      2.00000
    141       4.9230      0.00000
    142       5.2880      0.00000
 k-point     3 :      -0.2500   -0.2500    0.0000
  band No.  band energies     occupation
    139       2.8783      2.00000
    140       2.9367      2.00000
    141       4.8954      0.00000
    142       5.3183      0.00000
```

```
 k-point     2 :      -0.5000   -0.5000    0.0000
  band No.  band energies     occupation
    139       2.4132      2.00000
    140       2.8860      0.37708
    141       5.0684      0.00000
    142       5.4527      0.00000
 k-point     3 :      -0.2500   -0.2500    0.0000
  band No.  band energies     occupation
    139       2.5877      2.00000
    140       2.5991      2.00000
    141       5.0535      0.00000
    142       5.4965      0.00000
```

Filled bands are counted from the number of electrons, so the lower half of each point's levels is filled. VASP prints other occupations for some, since it smears them, and points of no weight don't set its Fermi level.

Here the gaps are 4.8954 − 3.1184 = 1.777 eV and 5.0535 − 2.8860 = 2.167 eV, so the hybrid's change is +0.391 eV. HSE06's gaps on the two meshes differ by |2.1922 − 2.1675| = 0.0247 eV.

Heavy atoms' orbitals make up part of the band edges, so r²SCAN was also run with spinors and spin–orbit coupling, self-consistently on a 2×2×2 mesh with the band edges' own points added. Without the coupling it gave edges that are already printed above. These are the edges with it, where each level holds one electron.

```
 k-point     4 :       0.5000    0.5000    0.0000
  band No.  band energies     occupation
    277       2.6983      1.00000
    278       2.6983      1.00000
    279       3.1183      1.00000
    280       3.1183      1.00000
    281       4.9167      0.00000
    282       4.9167      0.00000
    283       5.2755      0.00000
    284       5.2755      0.00000
 k-point     9 :      -0.2500   -0.2500    0.0000
  band No.  band energies     occupation
    277       2.8823      1.00000
    278       2.8823      1.00000
    279       2.9289      1.00000
    280       2.9289      1.00000
    281       4.8902      0.00000
    282       4.8902      0.00000
    283       5.3068      0.00000
    284       5.3068      0.00000
```

The gap goes from 4.8990 − 3.1130 = 1.786 eV to 4.8902 − 3.1183 = 1.772 eV, a change of -0.014 eV. Added to HSE06's gap, that gives 2.18 eV. The spectrum below leaves the coupling out.

#### Which transitions are allowed

A transition's oscillator strength along an axis is f = ΔE |r|² / (ħ²/2m), with r the dipole between its two states, read from VASP's file WAVEDER. It is added up over degenerate levels, for one spin. ħ²/2m is 3.810 eV Å². Here and below, physical constants are CODATA's. V1 is the highest filled band and C1 the lowest empty one. Here a transition counts as allowed if f reaches 0.05 along some axis, as forbidden if it stays under 0.001, and as weak in between. These are the lowest at the points of the further run, among those from at most the 11 highest filled bands to at most the 7 lowest empty ones, with r²SCAN+rVV10's own energies.

At (-0.375, -0.375, 0.125):

| ΔE (eV) | From | To | r² along x, y, z (Å²) | f along x | f along y | f along z | Kind |
| --- | --- | --- | --- | --- | --- | --- | --- |
| 1.831 | V1 (O p 39%, Sn s 24%, Sn p 20% and I p 12%) | C1 (Sn p 58% and O p 20%) | 0.0230, 0.0009, 0.0538 | 0.0110 | 0.0005 | 0.0259 | weak |
| 2.201 | V2 (O p 36%, Sn s 26%, Sn p 19% and I p 15%) | C1 (Sn p 58% and O p 20%) | 0.0268, 0.0082, 0.2476 | 0.0155 | 0.0047 | 0.1430 | allowed |
| 2.251 | V1 (O p 39%, Sn s 24%, Sn p 20% and I p 12%) | C2 (Sn p 54% and O p 17%) | 0.3936, 0.0011, 0.0039 | 0.2326 | 0.0007 | 0.0023 | allowed |
| 2.311 | V3 (O p 42%, Sn s 22%, Sn p 17% and I p 14%) | C1 (Sn p 58% and O p 20%) | 0.1712, 0.0074, 0.0147 | 0.1039 | 0.0045 | 0.0089 | allowed |
| 2.530 | V4 (O p 35%, Sn p 23%, Sn s 20% and I p 18%) | C1 (Sn p 58% and O p 20%) | 0.0007, 0.1591, 0.7084 | 0.0005 | 0.1057 | 0.4705 | allowed |
| 2.577 | V1 (O p 39%, Sn s 24%, Sn p 20% and I p 12%) | C3 (Sn p 56% and O p 15%) | 0.4011, 0.0141, 0.1351 | 0.2712 | 0.0095 | 0.0913 | allowed |
| 2.621 | V2 (O p 36%, Sn s 26%, Sn p 19% and I p 15%) | C2 (Sn p 54% and O p 17%) | 0.1012, 0.0434, 0.0242 | 0.0696 | 0.0298 | 0.0167 | allowed |
| 2.720 | V5 (O p 54%, Sn p 16%, Sn s 13% and I p 12%) | C1 (Sn p 58% and O p 20%) | 0.0051, 0.0260, 0.1497 | 0.0036 | 0.0186 | 0.1069 | allowed |
| 2.731 | V3 (O p 42%, Sn s 22%, Sn p 17% and I p 14%) | C2 (Sn p 54% and O p 17%) | 0.0279, 0.0620, 0.0396 | 0.0200 | 0.0445 | 0.0284 | weak |
| 2.756 | V1 (O p 39%, Sn s 24%, Sn p 20% and I p 12%) | C4 (Sn p 53%, O p 14% and I p 12%) | 0.0224, 0.0080, 0.0034 | 0.0162 | 0.0058 | 0.0024 | weak |
| 2.784 | V6 (O p 47%, I p 19%, Sn p 16% and Sn s 14%) | C1 (Sn p 58% and O p 20%) | 0.1992, 0.1575, 0.3956 | 0.1456 | 0.1151 | 0.2891 | allowed |
| 2.941 | V7 (O p 35%, I p 28%, Sn p 17% and Sn s 14%) | C1 (Sn p 58% and O p 20%) | 0.0789, 0.0218, 0.0034 | 0.0609 | 0.0169 | 0.0026 | allowed |

At (-0.5, -0.5, 0):

| ΔE (eV) | From | To | r² along x, y, z (Å²) | f along x | f along y | f along z | Kind |
| --- | --- | --- | --- | --- | --- | --- | --- |
| 1.780 | V1 (O p 37%, Sn s 25%, Sn p 19% and I p 13%) | C1 (Sn p 61% and O p 18%) | 0.0000, 0.0000, 0.0000 | 0.0000 | 0.0000 | 0.0000 | forbidden |
| 2.143 | V1 (O p 37%, Sn s 25%, Sn p 19% and I p 13%) | C2 (Sn p 50% and O p 20%) | 0.2768, 0.0015, 0.0262 | 0.1557 | 0.0008 | 0.0147 | allowed |
| 2.217 | V2 (O p 34%, Sn s 24%, I p 23% and Sn p 15%) | C1 (Sn p 61% and O p 18%) | 0.1258, 0.0002, 0.2170 | 0.0732 | 0.0001 | 0.1263 | allowed |
| 2.291 | V3 (O p 42%, Sn s 24% and Sn p 21%) | C1 (Sn p 61% and O p 18%) | 0.0000, 0.0000, 0.0000 | 0.0000 | 0.0000 | 0.0000 | forbidden |
| 2.489 | V1 (O p 37%, Sn s 25%, Sn p 19% and I p 13%) | C3 (Sn p 57% and O p 14%) | 0.7357, 0.0089, 0.2701 | 0.4806 | 0.0058 | 0.1764 | allowed |
| 2.539 | V4 (O p 41%, Sn p 24% and Sn s 21%) | C1 (Sn p 61% and O p 18%) | 0.0018, 0.3876, 1.1658 | 0.0012 | 0.2583 | 0.7770 | allowed |
| 2.580 | V2 (O p 34%, Sn s 24%, I p 23% and Sn p 15%) | C2 (Sn p 50% and O p 20%) | 0.0000, 0.0000, 0.0000 | 0.0000 | 0.0000 | 0.0000 | forbidden |
| 2.654 | V3 (O p 42%, Sn s 24% and Sn p 21%) | C2 (Sn p 50% and O p 20%) | 0.0158, 0.1432, 0.1238 | 0.0110 | 0.0997 | 0.0862 | allowed |
| 2.716 | V1 (O p 37%, Sn s 25%, Sn p 19% and I p 13%) | C4 (Sn p 55%, O p 13% and I p 11%) | 0.0000, 0.0000, 0.0000 | 0.0000 | 0.0000 | 0.0000 | forbidden |
| 2.741 | V5 (O p 57%, Sn p 15%, I p 12% and Sn s 11%) | C1 (Sn p 61% and O p 18%) | 0.1045, 0.1034, 0.1576 | 0.0752 | 0.0744 | 0.1134 | allowed |
| 2.744 | V6 (O p 47%, I p 18%, Sn s 15% and Sn p 15%) | C1 (Sn p 61% and O p 18%) | 0.0000, 0.0000, 0.0000 | 0.0000 | 0.0000 | 0.0000 | forbidden |
| 2.902 | V4 (O p 41%, Sn p 24% and Sn s 21%) | C2 (Sn p 50% and O p 20%) | 0.0000, 0.0000, 0.0000 | 0.0000 | 0.0000 | 0.0000 | forbidden |

At (-0.25, -0.25, 0):

| ΔE (eV) | From | To | r² along x, y, z (Å²) | f along x | f along y | f along z | Kind |
| --- | --- | --- | --- | --- | --- | --- | --- |
| 1.939 | V1 (O p 49%, Sn s 24% and Sn p 16%) | C1 (Sn p 56% and O p 21%) | 0.0538, 0.0426, 0.3401 | 0.0274 | 0.0217 | 0.1731 | allowed |
| 1.987 | V2 (O p 37%, Sn s 25%, Sn p 22% and I p 11%) | C1 (Sn p 56% and O p 21%) | 0.0923, 0.0003, 0.0105 | 0.0482 | 0.0002 | 0.0055 | weak |
| 2.244 | V3 (O p 33%, I p 27%, Sn s 20% and Sn p 17%) | C1 (Sn p 56% and O p 21%) | 0.1457, 0.0289, 0.2809 | 0.0858 | 0.0170 | 0.1655 | allowed |
| 2.372 | V1 (O p 49%, Sn s 24% and Sn p 16%) | C2 (Sn p 59% and O p 15%) | 0.0025, 0.0300, 0.0004 | 0.0015 | 0.0187 | 0.0003 | weak |
| 2.420 | V2 (O p 37%, Sn s 25%, Sn p 22% and I p 11%) | C2 (Sn p 59% and O p 15%) | 0.1751, 0.0128, 0.2129 | 0.1112 | 0.0081 | 0.1352 | allowed |
| 2.450 | V4 (O p 40%, I p 22%, Sn s 17% and Sn p 16%) | C1 (Sn p 56% and O p 21%) | 0.0453, 0.0302, 0.4186 | 0.0292 | 0.0194 | 0.2692 | allowed |
| 2.489 | V5 (O p 32%, I p 25%, Sn s 19% and Sn p 19%) | C1 (Sn p 56% and O p 21%) | 0.0000, 0.0191, 0.1370 | 0.0000 | 0.0125 | 0.0895 | allowed |
| 2.677 | V3 (O p 33%, I p 27%, Sn s 20% and Sn p 17%) | C2 (Sn p 59% and O p 15%) | 0.0065, 0.0023, 0.1805 | 0.0045 | 0.0016 | 0.1268 | allowed |
| 2.698 | V6 (O p 41%, Sn p 20%, I p 20% and Sn s 15%) | C1 (Sn p 56% and O p 21%) | 0.0696, 0.1429, 0.1468 | 0.0493 | 0.1012 | 0.1039 | allowed |
| 2.713 | V7 (O p 40%, Sn p 20%, I p 19% and Sn s 17%) | C1 (Sn p 56% and O p 21%) | 0.0148, 0.0673, 0.3694 | 0.0106 | 0.0479 | 0.2631 | allowed |
| 2.753 | V1 (O p 49%, Sn s 24% and Sn p 16%) | C3 (Sn p 56%, O p 14% and I p 12%) | 0.0589, 0.0028, 0.0004 | 0.0425 | 0.0021 | 0.0003 | weak |
| 2.801 | V2 (O p 37%, Sn s 25%, Sn p 22% and I p 11%) | C3 (Sn p 56%, O p 14% and I p 12%) | 0.0001, 0.0037, 0.0006 | 0.0001 | 0.0027 | 0.0004 | weak |

At Γ:

| ΔE (eV) | From | To | r² along x, y, z (Å²) | f along x | f along y | f along z | Kind |
| --- | --- | --- | --- | --- | --- | --- | --- |
| 1.860 | V1 (O p 53%, Sn s 24% and Sn p 15%) | C1 (Sn p 54% and O p 20%) | 0.0265, 0.0789, 0.2707 | 0.0129 | 0.0385 | 0.1322 | allowed |
| 2.118 | V2 (O p 33%, I p 26%, Sn s 20% and Sn p 17%) | C1 (Sn p 54% and O p 20%) | 0.0000, 0.0000, 0.0000 | 0.0000 | 0.0000 | 0.0000 | forbidden |
| 2.179 | V1 (O p 53%, Sn s 24% and Sn p 15%) | C2 (Sn p 59% and O p 16%) | 0.0000, 0.0000, 0.0000 | 0.0000 | 0.0000 | 0.0000 | forbidden |
| 2.220 | V3 (I p 38%, O p 25%, Sn s 21% and Sn p 13%) | C1 (Sn p 54% and O p 20%) | 0.3257, 0.0502, 0.0978 | 0.1898 | 0.0293 | 0.0570 | allowed |
| 2.308 | V1 (O p 53%, Sn s 24% and Sn p 15%) | C3 (Sn p 60% and O p 13%) | 0.0030, 0.0308, 0.0004 | 0.0018 | 0.0186 | 0.0002 | weak |
| 2.437 | V2 (O p 33%, I p 26%, Sn s 20% and Sn p 17%) | C2 (Sn p 59% and O p 16%) | 0.3027, 0.0002, 0.1890 | 0.1936 | 0.0001 | 0.1208 | allowed |
| 2.520 | V4 (O p 37%, Sn s 22%, Sn p 21% and I p 15%) | C1 (Sn p 54% and O p 20%) | 0.0000, 0.0000, 0.0000 | 0.0000 | 0.0000 | 0.0000 | forbidden |
| 2.529 | V5 (O p 36%, Sn p 22%, I p 21% and Sn s 19%) | C1 (Sn p 54% and O p 20%) | 0.0403, 0.1899, 0.5019 | 0.0268 | 0.1260 | 0.3331 | allowed |
| 2.539 | V3 (I p 38%, O p 25%, Sn s 21% and Sn p 13%) | C2 (Sn p 59% and O p 16%) | 0.0000, 0.0000, 0.0000 | 0.0000 | 0.0000 | 0.0000 | forbidden |
| 2.565 | V2 (O p 33%, I p 26%, Sn s 20% and Sn p 17%) | C3 (Sn p 60% and O p 13%) | 0.0000, 0.0000, 0.0000 | 0.0000 | 0.0000 | 0.0000 | forbidden |
| 2.575 | V6 (O p 42%, Sn p 20%, I p 20% and Sn s 13%) | C1 (Sn p 54% and O p 20%) | 0.0042, 0.0451, 0.7140 | 0.0028 | 0.0305 | 0.4827 | allowed |
| 2.668 | V3 (I p 38%, O p 25%, Sn s 21% and Sn p 13%) | C3 (Sn p 60% and O p 13%) | 3.9406, 0.1048, 0.1909 | 2.7590 | 0.0734 | 0.1336 | allowed |

The lowest transition, at (-0.5, -0.5, 0), goes from O p 37%, Sn s 25%, Sn p 19% and I p 13% to Sn p 61% and O p 18%. It is forbidden. The lowest allowed one at the points listed lies 0.080 eV higher, at Γ.

#### The spectrum

These are rows of VASP's imaginary part, every 0.1 eV and then every 0.5, on the 4×4×4 mesh, from just under the gap, before any shift.

```
  frequency dependent IMAGINARY DIELECTRIC FUNCTION (independent particle, no local field effects) density-density
     E(ev)      X         Y         Z
    1.500000    0.000000    0.000000    0.000000
    1.600000    0.000055    0.000014    0.000099
    1.700000    0.003409    0.001642    0.006476
    1.800000    0.038641    0.032739    0.101373
    1.900000    0.089057    0.120133    0.354461
    2.000000    0.173832    0.136666    0.401966
    2.100000    0.670387    0.214923    0.706352
    2.200000    1.624100    0.264921    0.997739
    2.300000    2.701540    0.249047    0.777592
    2.400000    3.620297    0.375054    0.920646
    2.500000    4.246657    0.667396    1.760739
    2.600000    4.459487    1.026431    2.821559
    2.700000    4.557002    1.136143    3.409844
    2.800000    7.299570    1.237175    4.199536
    2.900000    8.435587    1.352812    5.157985
    3.000000    8.776648    1.530816    5.439072
    3.100000    9.142675    1.691003    5.065711
    3.200000   10.153757    2.100714    5.218609
    3.300000    8.698134    2.523091    5.252221
    3.400000    6.118973    2.691330    5.100311
    3.500000    5.567011    2.749580    4.799331
    3.600000    5.124583    3.113811    4.457778
    3.700000    6.381823    4.047148    5.139392
    3.800000    6.758015    4.139838    5.649613
    3.900000    5.854052    3.920705    5.660395
    4.000000    5.383721    3.923607    5.393613
    4.100000    5.361497    3.860609    5.344327
    4.200000    4.973027    3.475067    5.766835
    4.300000    4.752123    3.751609    6.189562
    4.400000    4.913068    4.511341    6.551121
    4.500000    4.590643    4.636651    6.262441
    4.600000    4.318251    4.846456    6.217009
    4.700000    3.846223    4.680162    5.895753
    4.800000    3.829558    4.998062    5.438832
    4.900000    3.710953    5.532049    5.280398
    5.000000    3.603726    5.387754    5.513003
    5.100000    3.818153    4.872706    5.348307
    5.200000    4.273854    4.267131    5.452820
    5.300000    4.163641    4.375437    5.465078
    5.400000    3.947354    4.409315    5.129712
    5.500000    4.111062    4.746570    5.052105
    5.600000    4.212841    4.730553    4.892731
    5.700000    4.208070    4.641153    4.650316
    5.800000    4.410118    4.662077    4.586237
    5.900000    4.523244    4.995312    4.572156
    6.000000    4.216894    4.833336    4.404386
    6.100000    4.111042    4.724477    4.426422
    6.200000    4.214484    4.947875    4.293900
    6.300000    4.134874    4.915916    3.977658
    6.400000    4.009025    4.881464    3.970699
    6.500000    4.136085    4.760874    4.174839
    6.600000    3.938860    4.713813    3.963407
    6.700000    3.838608    5.097228    3.652688
    6.800000    3.846740    5.256274    3.672495
    6.900000    3.952067    5.157094    3.762883
    7.000000    3.818085    4.963357    3.846560
    7.100000    3.704754    4.970641    3.970675
    7.200000    3.587932    4.852499    3.957914
    7.300000    3.391213    4.794516    3.740051
    7.400000    3.406033    4.667021    3.484301
    7.500000    3.470872    4.405908    3.442155
    7.600000    3.329070    4.475015    3.353132
    7.700000    3.220818    4.566383    3.115963
    7.800000    3.118048    4.270404    3.087169
    7.900000    3.081567    4.191401    3.217291
    8.000000    2.990793    4.268469    3.105812
    8.100000    2.893115    4.417993    3.003899
    8.200000    2.849364    4.363763    2.915708
    8.300000    2.819123    4.155652    2.781222
    8.400000    2.751737    3.966540    2.785578
    8.500000    2.724157    3.574696    2.692840
    8.600000    2.781088    3.325300    2.578755
    8.700000    2.808837    2.957934    2.516148
    8.800000    2.821709    2.721628    2.430734
    8.900000    2.775341    2.748733    2.405604
    9.000000    2.762929    2.778746    2.348131
    9.100000    2.655203    2.706144    2.255261
    9.200000    2.504342    2.669947    2.199755
    9.300000    2.474085    2.641194    2.162084
    9.400000    2.431966    2.562676    2.079328
    9.500000    2.423889    2.554909    2.091967
    9.600000    2.419433    2.690430    2.123481
    9.700000    2.434380    2.783585    2.165142
    9.800000    2.460639    2.683448    2.171593
    9.900000    2.408731    2.563035    2.191761
   10.000000    2.346984    2.434577    2.243725
   10.100000    2.316461    2.385980    2.287838
   10.200000    2.321951    2.376162    2.310194
   10.300000    2.301827    2.321005    2.302652
   10.400000    2.272198    2.326664    2.299466
   10.500000    2.224732    2.279252    2.344911
   10.600000    2.204917    2.241784    2.312906
   10.700000    2.187346    2.197430    2.223927
   10.800000    2.147240    2.143793    2.110823
   10.900000    2.113867    2.130339    2.102327
   11.000000    2.046420    2.131411    2.078222
   11.100000    1.933041    2.014502    2.031838
   11.200000    1.912007    1.968157    2.012031
   11.300000    1.959406    2.013828    1.986061
   11.400000    1.955307    2.002001    1.926711
   11.500000    1.831224    1.877416    1.843592
   11.600000    1.734685    1.807535    1.757695
   11.700000    1.724938    1.714248    1.683519
   12.000000    1.580535    1.512953    1.587771
   12.500000    1.422213    1.330122    1.517902
   13.000000    1.262213    1.135346    1.332292
   13.500000    1.031186    0.970193    1.137601
   14.000000    0.929554    0.843818    1.001779
   14.500000    0.807929    0.757362    0.858519
   15.000000    0.800869    0.707748    0.848516
   15.500000    0.743011    0.679187    0.788411
   16.000000    0.665984    0.626980    0.656936
   16.500000    0.664283    0.587779    0.594057
   17.000000    0.584010    0.522989    0.547883
   17.500000    0.545655    0.489520    0.528016
   18.000000    0.517288    0.476015    0.500685
   18.500000    0.478007    0.417062    0.499256
   19.000000    0.422524    0.391625    0.448259
   19.500000    0.405035    0.395685    0.410370
   20.000000    0.384595    0.362599    0.381257
   20.500000    0.353451    0.354449    0.359845
   21.000000    0.334310    0.341394    0.340071
   21.500000    0.307715    0.309641    0.314721
   22.000000    0.285657    0.313049    0.292732
   22.500000    0.275231    0.301857    0.273118
   23.000000    0.270022    0.300095    0.292112
   23.500000    0.284629    0.316672    0.306588
```

Every transition under 30 eV was moved up by the 0.445 eV that brings the gap to HSE06's, with its dipole kept, and ε₁ was found again. That takes the mean static permittivity from 5.53 to 5.15, with principal values from 4.43 to 5.90.

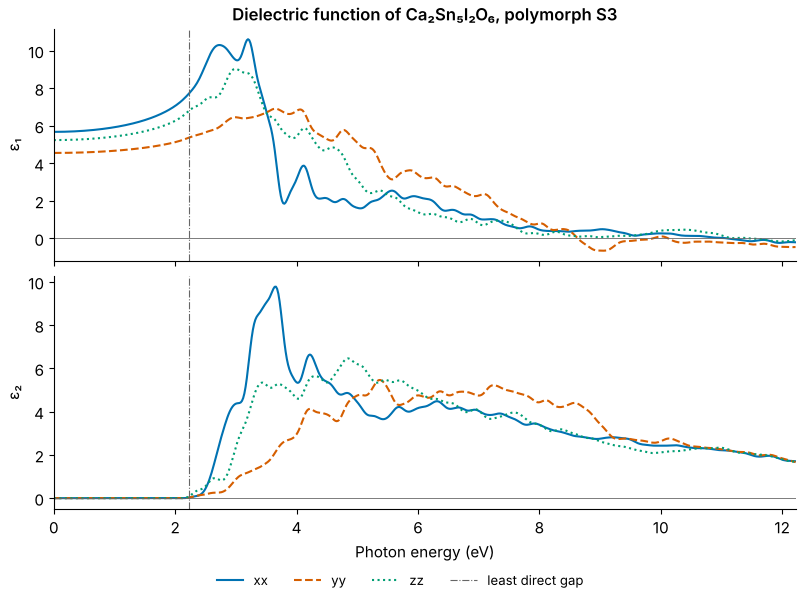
The real (top) and imaginary (bottom) diagonal parts of the dielectric tensor from independent transitions in r²SCAN+rVV10, moved up by 0.44 eV to HSE06's gap, smoothed by 0.05 eV.

The table gives the tensor that results, in the axes above, each value as a mean over 0.02 eV. The complex index is n + ik = √ε, the absorption coefficient is α = 4πk/λ, and the reflectance face on is |(√ε − 1)/(√ε + 1)|². In the table n, k and α are those of the mean of the tensor's diagonal, and R is the mean over its three principal polarisations.

| Energy (eV) | ε₁ xx | ε₁ yy | ε₁ zz | ε₁ xy | ε₁ xz | ε₁ yz | ε₂ xx | ε₂ yy | ε₂ zz | ε₂ xy | ε₂ xz | ε₂ yz | n | k | α (1/µm) | R (%) |
| --- | --- | --- | --- | --- | --- | --- | --- | --- | --- | --- | --- | --- | --- | --- | --- | --- |
| 0.0 | 5.67 | 4.55 | 5.24 | 0.03 | -0.38 | 0.28 | 0.00 | 0.00 | 0.00 | 0.00 | 0.00 | 0.00 | 2.270 | 0.000 | 0.00 | 15.0 |
| 0.5 | 5.73 | 4.58 | 5.28 | 0.03 | -0.38 | 0.28 | 0.00 | 0.00 | 0.00 | 0.00 | 0.00 | 0.00 | 2.280 | 0.000 | 0.00 | 15.2 |
| 1.0 | 5.92 | 4.67 | 5.42 | 0.03 | -0.41 | 0.31 | 0.00 | 0.00 | 0.00 | 0.00 | 0.00 | 0.00 | 2.310 | 0.000 | 0.00 | 15.6 |
| 1.3 | 6.12 | 4.75 | 5.57 | 0.03 | -0.44 | 0.33 | 0.00 | 0.00 | 0.00 | 0.00 | 0.00 | 0.00 | 2.341 | 0.000 | 0.00 | 16.0 |
| 1.4 | 6.20 | 4.79 | 5.64 | 0.04 | -0.45 | 0.35 | 0.00 | 0.00 | 0.00 | 0.00 | 0.00 | 0.00 | 2.354 | 0.000 | 0.00 | 16.2 |
| 1.5 | 6.30 | 4.83 | 5.71 | 0.04 | -0.46 | 0.36 | 0.00 | 0.00 | 0.00 | 0.00 | 0.00 | 0.00 | 2.369 | 0.000 | 0.00 | 16.4 |
| 1.6 | 6.41 | 4.88 | 5.79 | 0.04 | -0.48 | 0.37 | 0.00 | 0.00 | 0.00 | 0.00 | 0.00 | 0.00 | 2.386 | 0.000 | 0.00 | 16.6 |
| 1.7 | 6.54 | 4.93 | 5.88 | 0.04 | -0.49 | 0.39 | 0.00 | 0.00 | 0.00 | 0.00 | 0.00 | 0.00 | 2.404 | 0.000 | 0.00 | 16.9 |
| 1.8 | 6.68 | 4.98 | 5.99 | 0.04 | -0.51 | 0.41 | 0.00 | 0.00 | 0.00 | 0.00 | 0.00 | 0.00 | 2.426 | 0.000 | 0.00 | 17.2 |
| 1.9 | 6.85 | 5.05 | 6.11 | 0.04 | -0.54 | 0.44 | 0.00 | 0.00 | 0.00 | 0.00 | 0.00 | 0.00 | 2.450 | 0.000 | 0.00 | 17.5 |
| 2.0 | 7.05 | 5.12 | 6.26 | 0.05 | -0.56 | 0.48 | 0.00 | 0.00 | 0.00 | 0.00 | 0.00 | 0.00 | 2.479 | 0.000 | 0.00 | 17.9 |
| 2.1 | 7.30 | 5.22 | 6.45 | 0.05 | -0.60 | 0.52 | 0.00 | 0.00 | 0.00 | 0.00 | 0.00 | 0.00 | 2.514 | 0.000 | 0.00 | 18.4 |
| 2.2 | 7.61 | 5.34 | 6.72 | 0.04 | -0.66 | 0.60 | 0.00 | 0.00 | 0.00 | 0.00 | 0.00 | 0.00 | 2.561 | 0.000 | 0.00 | 19.0 |
| 2.3 | 7.98 | 5.46 | 6.99 | 0.04 | -0.70 | 0.68 | 0.07 | 0.08 | 0.25 | -0.04 | -0.08 | 0.11 | 2.610 | 0.026 | 0.61 | 19.6 |
| 2.4 | 8.48 | 5.53 | 7.09 | 0.08 | -0.68 | 0.65 | 0.11 | 0.13 | 0.39 | -0.06 | -0.11 | 0.18 | 2.652 | 0.040 | 0.96 | 20.2 |
| 2.5 | 9.26 | 5.66 | 7.43 | 0.14 | -0.67 | 0.71 | 0.39 | 0.17 | 0.51 | -0.08 | -0.13 | 0.21 | 2.730 | 0.065 | 1.65 | 21.2 |
| 2.6 | 10.00 | 5.75 | 7.55 | 0.22 | -0.62 | 0.69 | 1.13 | 0.25 | 0.93 | 0.00 | 0.03 | 0.34 | 2.790 | 0.138 | 3.64 | 22.0 |
| 2.7 | 10.35 | 5.86 | 7.47 | 0.16 | -0.96 | 0.62 | 2.24 | 0.25 | 0.90 | 0.04 | 0.14 | 0.28 | 2.817 | 0.200 | 5.48 | 22.4 |
| 2.8 | 10.26 | 6.12 | 8.05 | 0.27 | -1.19 | 0.78 | 3.22 | 0.29 | 0.76 | -0.01 | -0.11 | 0.20 | 2.865 | 0.248 | 7.05 | 23.2 |
| 2.9 | 9.88 | 6.39 | 8.84 | 0.39 | -1.18 | 1.01 | 4.09 | 0.53 | 1.35 | 0.22 | -0.33 | 0.38 | 2.913 | 0.341 | 10.03 | 24.1 |
| 3.0 | 9.44 | 6.48 | 9.12 | 0.16 | -1.15 | 1.04 | 4.44 | 0.89 | 2.41 | 0.48 | -0.40 | 0.71 | 2.923 | 0.441 | 13.41 | 24.6 |
| 3.1 | 9.64 | 6.38 | 8.81 | -0.17 | -1.34 | 0.91 | 4.28 | 1.10 | 3.14 | 0.45 | -0.36 | 0.90 | 2.918 | 0.487 | 15.30 | 24.7 |
| 3.2 | 11.05 | 6.42 | 8.86 | -0.43 | -1.70 | 0.86 | 5.84 | 1.18 | 3.75 | 0.05 | -0.81 | 1.15 | 3.021 | 0.594 | 19.26 | 26.2 |
| 3.3 | 9.38 | 6.46 | 8.47 | 0.00 | -1.41 | 0.47 | 8.43 | 1.32 | 4.83 | -0.36 | -1.34 | 1.32 | 2.962 | 0.820 | 27.43 | 27.2 |
| 3.4 | 7.95 | 6.58 | 7.49 | 0.35 | -1.21 | 0.38 | 8.49 | 1.43 | 5.39 | -0.17 | -1.59 | 1.17 | 2.853 | 0.895 | 30.83 | 26.9 |
| 3.5 | 6.73 | 6.68 | 6.59 | 0.65 | -0.67 | 0.24 | 9.09 | 1.61 | 5.26 | 0.11 | -1.68 | 1.32 | 2.757 | 0.965 | 34.24 | 26.9 |
| 3.6 | 5.81 | 6.91 | 6.49 | 0.50 | -0.88 | 0.04 | 9.51 | 1.88 | 5.02 | 0.75 | -1.51 | 1.22 | 2.723 | 1.005 | 36.66 | 27.2 |
| 3.7 | 2.91 | 6.90 | 6.05 | -0.18 | -0.40 | 0.14 | 9.96 | 2.36 | 5.37 | 0.88 | -2.20 | 1.20 | 2.570 | 1.148 | 43.04 | 28.2 |
| 3.8 | 1.53 | 6.68 | 5.61 | -0.47 | 0.13 | -0.12 | 6.88 | 2.65 | 5.12 | 0.34 | -1.66 | 1.59 | 2.379 | 1.026 | 39.53 | 26.3 |
| 3.9 | 2.59 | 6.60 | 5.34 | -0.16 | 0.07 | -0.65 | 5.77 | 2.71 | 4.97 | 0.15 | -1.55 | 1.32 | 2.392 | 0.937 | 37.02 | 24.4 |
| 4.0 | 3.05 | 6.79 | 5.35 | -0.09 | 0.18 | -0.66 | 5.24 | 2.88 | 4.56 | 0.33 | -1.44 | 0.97 | 2.415 | 0.875 | 35.48 | 23.6 |
| 4.1 | 4.12 | 6.94 | 5.96 | -0.21 | 0.05 | -0.56 | 5.63 | 3.61 | 4.70 | 0.39 | -1.36 | 0.87 | 2.550 | 0.912 | 37.89 | 24.8 |
| 4.2 | 3.33 | 6.15 | 5.70 | -0.40 | 0.07 | -0.63 | 6.87 | 4.24 | 5.57 | 0.44 | -1.60 | 0.91 | 2.508 | 1.108 | 47.18 | 26.7 |
| 4.3 | 2.16 | 5.64 | 5.12 | -0.58 | 0.24 | -0.77 | 6.27 | 3.98 | 5.65 | 0.20 | -1.73 | 0.79 | 2.359 | 1.123 | 48.92 | 25.9 |
| 4.4 | 2.10 | 5.48 | 4.68 | -0.55 | 0.54 | -0.86 | 5.54 | 3.96 | 5.57 | 0.04 | -2.00 | 0.56 | 2.299 | 1.093 | 48.73 | 24.9 |
| 4.5 | 2.19 | 5.29 | 4.73 | -0.51 | 1.20 | -0.72 | 5.38 | 3.88 | 5.25 | -0.17 | -1.97 | 0.33 | 2.279 | 1.061 | 48.40 | 24.6 |
| 4.6 | 1.89 | 5.13 | 4.89 | -0.26 | 1.70 | -0.56 | 5.19 | 3.66 | 5.60 | -0.19 | -1.41 | 0.28 | 2.260 | 1.066 | 49.71 | 25.0 |
| 4.7 | 2.01 | 5.63 | 4.71 | -0.33 | 1.64 | -0.39 | 4.72 | 3.49 | 5.97 | -0.07 | -0.79 | 0.28 | 2.279 | 1.037 | 49.41 | 24.7 |
| 4.8 | 2.14 | 5.84 | 4.23 | -0.38 | 1.43 | -0.30 | 4.88 | 4.23 | 6.48 | -0.25 | -0.59 | 0.43 | 2.310 | 1.125 | 54.72 | 25.7 |
| 4.9 | 1.74 | 5.39 | 3.43 | -0.22 | 1.46 | -0.33 | 4.80 | 4.59 | 6.42 | -0.39 | -0.39 | 0.55 | 2.220 | 1.187 | 58.96 | 26.0 |
| 5.0 | 1.63 | 5.12 | 3.16 | 0.02 | 1.27 | -0.43 | 4.45 | 4.77 | 6.16 | -0.38 | -0.10 | 0.72 | 2.168 | 1.182 | 59.92 | 25.4 |
| 5.1 | 1.57 | 4.75 | 2.66 | 0.11 | 1.05 | -0.68 | 4.03 | 4.74 | 6.11 | -0.17 | -0.05 | 0.67 | 2.096 | 1.183 | 61.16 | 24.7 |
| 5.2 | 1.93 | 4.87 | 2.38 | 0.06 | 0.99 | -0.73 | 3.79 | 4.80 | 5.62 | -0.12 | -0.08 | 0.55 | 2.086 | 1.136 | 59.85 | 23.7 |
| 5.3 | 2.00 | 4.63 | 2.47 | 0.14 | 1.00 | -0.77 | 3.81 | 5.36 | 5.29 | -0.09 | -0.01 | 0.54 | 2.090 | 1.154 | 61.99 | 23.9 |
| 5.4 | 2.16 | 3.80 | 2.60 | 0.14 | 0.93 | -0.96 | 3.62 | 5.50 | 5.42 | 0.15 | 0.22 | 0.48 | 2.059 | 1.178 | 64.45 | 23.7 |
| 5.5 | 2.47 | 3.27 | 2.27 | -0.15 | 0.59 | -0.95 | 3.70 | 5.13 | 5.47 | 0.17 | 0.23 | 0.17 | 2.017 | 1.182 | 65.90 | 23.4 |
| 5.6 | 2.59 | 3.07 | 2.23 | -0.18 | 0.53 | -0.79 | 4.06 | 4.48 | 5.32 | 0.01 | 0.03 | 0.18 | 1.994 | 1.159 | 65.79 | 23.0 |
| 5.7 | 2.21 | 3.50 | 2.01 | -0.15 | 0.57 | -0.84 | 4.29 | 4.27 | 5.50 | -0.03 | -0.06 | 0.17 | 1.989 | 1.178 | 68.04 | 23.5 |
| 5.8 | 2.09 | 3.58 | 1.63 | -0.16 | 0.70 | -0.79 | 3.99 | 4.39 | 5.29 | -0.05 | -0.14 | 0.14 | 1.949 | 1.169 | 68.71 | 23.3 |
| 5.9 | 2.27 | 3.67 | 1.55 | -0.10 | 0.97 | -0.87 | 4.02 | 4.60 | 5.09 | -0.11 | 0.00 | 0.19 | 1.962 | 1.164 | 69.59 | 23.6 |
| 6.0 | 2.22 | 3.37 | 1.39 | -0.04 | 0.90 | -0.99 | 4.18 | 4.79 | 4.99 | -0.04 | 0.49 | 0.11 | 1.940 | 1.200 | 72.97 | 24.0 |
| 6.1 | 2.11 | 3.20 | 1.25 | -0.11 | 0.42 | -1.14 | 4.22 | 4.68 | 4.76 | 0.05 | 0.54 | -0.06 | 1.902 | 1.196 | 73.97 | 23.7 |
| 6.2 | 2.09 | 3.22 | 1.31 | -0.26 | 0.28 | -1.05 | 4.32 | 4.60 | 4.56 | -0.02 | 0.27 | -0.41 | 1.899 | 1.183 | 74.35 | 23.3 |
| 6.3 | 1.85 | 3.25 | 1.28 | -0.23 | 0.40 | -0.75 | 4.53 | 4.87 | 4.62 | -0.18 | 0.14 | -0.46 | 1.905 | 1.227 | 78.34 | 24.0 |
| 6.4 | 1.46 | 2.81 | 1.12 | -0.10 | 0.49 | -0.76 | 4.36 | 4.96 | 4.47 | -0.23 | 0.26 | -0.34 | 1.835 | 1.253 | 81.30 | 24.3 |
| 6.5 | 1.49 | 2.75 | 1.13 | -0.06 | 0.37 | -0.78 | 4.10 | 4.70 | 4.41 | -0.12 | 0.34 | -0.55 | 1.809 | 1.218 | 80.21 | 23.4 |
| 6.6 | 1.54 | 2.81 | 0.95 | -0.16 | 0.33 | -0.50 | 4.17 | 4.84 | 4.38 | -0.15 | 0.30 | -0.60 | 1.812 | 1.231 | 82.38 | 23.6 |
| 6.7 | 1.33 | 2.58 | 0.82 | -0.11 | 0.31 | -0.40 | 4.21 | 4.93 | 4.11 | -0.26 | 0.29 | -0.42 | 1.771 | 1.248 | 84.75 | 23.8 |
| 6.8 | 1.25 | 2.41 | 1.01 | 0.01 | 0.35 | -0.50 | 4.02 | 4.92 | 3.93 | -0.29 | 0.36 | -0.35 | 1.749 | 1.226 | 84.51 | 23.2 |
| 6.9 | 1.28 | 2.25 | 1.05 | 0.07 | 0.21 | -0.56 | 4.09 | 4.83 | 4.11 | -0.21 | 0.52 | -0.45 | 1.751 | 1.240 | 86.74 | 23.4 |
| 7.0 | 1.02 | 2.25 | 0.75 | 0.09 | -0.03 | -0.47 | 4.06 | 4.71 | 4.10 | -0.17 | 0.45 | -0.56 | 1.708 | 1.255 | 89.05 | 23.6 |
| 7.1 | 1.00 | 2.42 | 0.67 | 0.06 | -0.10 | -0.35 | 3.86 | 4.87 | 3.76 | -0.12 | 0.27 | -0.50 | 1.695 | 1.228 | 88.38 | 23.1 |
| 7.2 | 1.02 | 2.12 | 0.89 | 0.05 | -0.07 | -0.37 | 3.83 | 5.25 | 3.64 | -0.14 | 0.20 | -0.46 | 1.702 | 1.246 | 90.93 | 23.3 |
| 7.3 | 1.00 | 1.71 | 0.96 | 0.07 | -0.10 | -0.39 | 3.91 | 5.20 | 3.73 | -0.14 | 0.13 | -0.45 | 1.684 | 1.270 | 94.00 | 23.7 |
| 7.4 | 0.76 | 1.47 | 0.94 | 0.08 | -0.02 | -0.48 | 3.90 | 5.05 | 3.80 | -0.14 | 0.04 | -0.49 | 1.649 | 1.289 | 96.68 | 24.1 |
| 7.5 | 0.67 | 1.37 | 0.85 | 0.15 | 0.03 | -0.49 | 3.74 | 4.98 | 3.93 | -0.12 | 0.11 | -0.71 | 1.626 | 1.297 | 98.57 | 24.3 |
| 7.6 | 0.57 | 1.16 | 0.62 | 0.13 | -0.06 | -0.25 | 3.66 | 4.90 | 3.97 | -0.02 | 0.12 | -0.85 | 1.587 | 1.316 | 101.41 | 24.6 |
| 7.7 | 0.52 | 1.05 | 0.35 | 0.07 | -0.08 | -0.06 | 3.46 | 4.81 | 3.86 | -0.01 | 0.04 | -0.75 | 1.538 | 1.315 | 102.62 | 24.6 |
| 7.8 | 0.64 | 0.86 | 0.23 | 0.04 | -0.07 | -0.02 | 3.37 | 4.75 | 3.58 | -0.03 | -0.01 | -0.65 | 1.504 | 1.297 | 102.50 | 24.2 |
| 7.9 | 0.62 | 0.70 | 0.30 | 0.04 | -0.04 | -0.02 | 3.47 | 4.53 | 3.45 | -0.06 | -0.04 | -0.62 | 1.482 | 1.288 | 103.13 | 24.1 |
| 8.0 | 0.44 | 0.83 | 0.23 | 0.07 | -0.05 | 0.01 | 3.40 | 4.38 | 3.42 | -0.06 | -0.02 | -0.67 | 1.460 | 1.278 | 103.65 | 24.0 |
| 8.1 | 0.40 | 0.71 | 0.15 | 0.07 | -0.12 | 0.19 | 3.26 | 4.59 | 3.22 | -0.03 | -0.10 | -0.67 | 1.438 | 1.282 | 105.29 | 24.0 |
| 8.2 | 0.38 | 0.41 | 0.30 | 0.04 | -0.08 | 0.24 | 3.16 | 4.39 | 3.06 | -0.03 | -0.22 | -0.47 | 1.400 | 1.263 | 104.96 | 23.6 |
| 8.3 | 0.40 | 0.47 | 0.38 | 0.06 | 0.02 | 0.16 | 3.09 | 4.19 | 3.17 | -0.04 | -0.33 | -0.40 | 1.401 | 1.244 | 104.62 | 23.1 |
| 8.4 | 0.36 | 0.51 | 0.21 | 0.02 | 0.22 | 0.10 | 3.03 | 4.22 | 3.19 | -0.03 | -0.33 | -0.40 | 1.389 | 1.253 | 106.70 | 23.5 |
| 8.5 | 0.35 | 0.42 | 0.14 | 0.03 | 0.30 | 0.06 | 2.94 | 4.35 | 3.04 | -0.09 | -0.22 | -0.45 | 1.371 | 1.256 | 108.18 | 23.7 |
| 8.6 | 0.40 | 0.11 | 0.12 | 0.10 | 0.35 | 0.12 | 2.86 | 4.43 | 2.97 | -0.09 | -0.16 | -0.56 | 1.348 | 1.268 | 110.54 | 24.0 |
| 8.7 | 0.40 | -0.22 | 0.08 | 0.16 | 0.38 | 0.25 | 2.84 | 4.24 | 2.84 | -0.02 | -0.03 | -0.55 | 1.304 | 1.269 | 111.91 | 24.4 |
| 8.8 | 0.41 | -0.40 | 0.14 | 0.09 | 0.31 | 0.33 | 2.79 | 4.07 | 2.77 | 0.10 | 0.03 | -0.54 | 1.277 | 1.257 | 112.15 | 24.1 |
| 8.9 | 0.43 | -0.65 | 0.07 | -0.04 | 0.27 | 0.47 | 2.74 | 3.75 | 2.76 | 0.06 | 0.05 | -0.45 | 1.232 | 1.251 | 112.87 | 24.4 |
| 9.0 | 0.50 | -0.65 | 0.06 | -0.05 | 0.27 | 0.52 | 2.74 | 3.42 | 2.61 | -0.04 | 0.05 | -0.31 | 1.203 | 1.215 | 110.85 | 24.0 |
| 9.1 | 0.47 | -0.68 | 0.09 | -0.03 | 0.25 | 0.49 | 2.80 | 3.14 | 2.55 | -0.07 | 0.08 | -0.17 | 1.182 | 1.198 | 110.48 | 24.0 |
| 9.2 | 0.42 | -0.51 | 0.09 | 0.00 | 0.24 | 0.44 | 2.82 | 2.79 | 2.46 | -0.16 | 0.07 | -0.08 | 1.161 | 1.160 | 108.12 | 23.3 |
| 9.3 | 0.33 | -0.23 | 0.14 | 0.14 | 0.28 | 0.35 | 2.80 | 2.72 | 2.41 | -0.17 | 0.12 | -0.02 | 1.166 | 1.132 | 106.73 | 22.3 |
| 9.4 | 0.29 | -0.14 | 0.13 | 0.19 | 0.22 | 0.28 | 2.76 | 2.77 | 2.39 | -0.04 | 0.21 | -0.06 | 1.169 | 1.128 | 107.48 | 22.1 |
| 9.5 | 0.18 | -0.15 | 0.13 | 0.14 | 0.12 | 0.31 | 2.73 | 2.74 | 2.30 | 0.01 | 0.21 | -0.07 | 1.149 | 1.127 | 108.47 | 22.1 |
| 9.6 | 0.13 | -0.09 | 0.17 | 0.12 | 0.08 | 0.28 | 2.56 | 2.68 | 2.22 | 0.02 | 0.15 | -0.02 | 1.130 | 1.099 | 106.93 | 21.4 |
| 9.7 | 0.20 | -0.07 | 0.21 | 0.10 | 0.10 | 0.26 | 2.48 | 2.66 | 2.19 | 0.02 | 0.12 | -0.05 | 1.131 | 1.080 | 106.14 | 20.8 |
| 9.8 | 0.22 | -0.06 | 0.25 | 0.11 | 0.08 | 0.29 | 2.45 | 2.60 | 2.10 | 0.02 | 0.12 | -0.01 | 1.123 | 1.061 | 105.43 | 20.3 |
| 9.9 | 0.26 | 0.03 | 0.36 | 0.11 | 0.07 | 0.25 | 2.42 | 2.54 | 2.08 | 0.05 | 0.10 | 0.01 | 1.134 | 1.035 | 103.89 | 19.4 |
| 10.0 | 0.26 | 0.12 | 0.41 | 0.09 | 0.07 | 0.29 | 2.43 | 2.62 | 2.11 | 0.05 | 0.09 | -0.01 | 1.155 | 1.034 | 104.84 | 19.2 |
| 10.1 | 0.26 | 0.05 | 0.44 | 0.10 | 0.07 | 0.32 | 2.42 | 2.77 | 2.15 | 0.06 | 0.08 | 0.10 | 1.164 | 1.050 | 107.51 | 19.6 |
| 10.2 | 0.24 | -0.14 | 0.43 | 0.07 | 0.07 | 0.21 | 2.45 | 2.74 | 2.18 | 0.09 | 0.08 | 0.16 | 1.149 | 1.069 | 110.55 | 20.2 |
| 10.3 | 0.17 | -0.22 | 0.45 | 0.06 | 0.05 | 0.18 | 2.44 | 2.61 | 2.17 | 0.07 | 0.05 | 0.15 | 1.128 | 1.067 | 111.43 | 20.5 |
| 10.4 | 0.13 | -0.25 | 0.47 | 0.08 | 0.09 | 0.10 | 2.37 | 2.49 | 2.22 | 0.07 | 0.01 | 0.17 | 1.114 | 1.060 | 111.74 | 20.5 |
| 10.5 | 0.13 | -0.20 | 0.44 | 0.05 | 0.15 | 0.03 | 2.33 | 2.39 | 2.27 | 0.12 | 0.04 | 0.13 | 1.109 | 1.051 | 111.82 | 20.3 |
| 10.6 | 0.14 | -0.17 | 0.40 | 0.00 | 0.15 | 0.00 | 2.31 | 2.38 | 2.30 | 0.11 | 0.10 | 0.07 | 1.108 | 1.052 | 113.03 | 20.3 |
| 10.7 | 0.11 | -0.19 | 0.33 | -0.01 | 0.12 | 0.01 | 2.31 | 2.34 | 2.32 | 0.08 | 0.13 | 0.00 | 1.098 | 1.058 | 114.76 | 20.6 |
| 10.8 | 0.06 | -0.17 | 0.29 | 0.02 | 0.10 | 0.03 | 2.29 | 2.32 | 2.29 | 0.06 | 0.12 | -0.02 | 1.087 | 1.058 | 115.80 | 20.7 |
| 10.9 | 0.03 | -0.21 | 0.27 | 0.02 | 0.10 | 0.09 | 2.24 | 2.30 | 2.32 | 0.11 | 0.14 | -0.06 | 1.077 | 1.062 | 117.35 | 21.0 |
| 11.0 | 0.03 | -0.22 | 0.15 | -0.03 | 0.05 | 0.13 | 2.21 | 2.26 | 2.34 | 0.10 | 0.15 | 0.00 | 1.063 | 1.068 | 119.09 | 21.3 |
| 11.1 | 0.00 | -0.24 | 0.05 | -0.04 | 0.02 | 0.10 | 2.21 | 2.22 | 2.27 | 0.08 | 0.14 | 0.00 | 1.042 | 1.073 | 120.68 | 21.7 |
| 11.2 | -0.05 | -0.26 | -0.01 | -0.04 | -0.04 | 0.14 | 2.17 | 2.16 | 2.16 | 0.05 | 0.09 | -0.02 | 1.015 | 1.066 | 120.97 | 21.9 |
| 11.3 | -0.08 | -0.24 | 0.04 | -0.02 | 0.02 | 0.19 | 2.13 | 2.13 | 2.09 | 0.05 | 0.02 | 0.04 | 1.006 | 1.051 | 120.37 | 21.7 |
| 11.4 | -0.14 | -0.26 | 0.01 | -0.02 | 0.07 | 0.15 | 2.08 | 2.14 | 2.10 | 0.07 | 0.06 | 0.14 | 0.996 | 1.059 | 122.31 | 22.1 |
| 11.5 | -0.17 | -0.34 | -0.01 | -0.05 | 0.05 | 0.05 | 1.98 | 2.07 | 2.04 | 0.08 | 0.08 | 0.15 | 0.966 | 1.052 | 122.64 | 22.3 |
| 11.6 | -0.11 | -0.31 | -0.02 | -0.08 | 0.04 | 0.00 | 1.91 | 1.98 | 2.02 | 0.06 | 0.06 | 0.10 | 0.956 | 1.030 | 121.15 | 21.8 |
| 11.7 | -0.07 | -0.27 | -0.07 | -0.08 | 0.05 | 0.00 | 1.93 | 1.98 | 2.00 | 0.03 | 0.06 | 0.04 | 0.959 | 1.029 | 121.98 | 21.7 |
| 11.8 | -0.14 | -0.34 | -0.12 | -0.07 | 0.06 | 0.03 | 1.98 | 2.02 | 1.95 | 0.03 | 0.06 | 0.05 | 0.947 | 1.047 | 125.26 | 22.5 |
| 11.9 | -0.24 | -0.44 | -0.15 | -0.09 | 0.09 | 0.00 | 1.89 | 1.93 | 1.88 | 0.01 | 0.08 | 0.04 | 0.906 | 1.049 | 126.57 | 23.5 |
| 12.0 | -0.24 | -0.45 | -0.17 | -0.09 | 0.07 | 0.01 | 1.77 | 1.84 | 1.80 | -0.02 | 0.10 | 0.01 | 0.877 | 1.027 | 124.94 | 23.5 |
| 12.1 | -0.19 | -0.47 | -0.15 | -0.06 | 0.04 | 0.03 | 1.73 | 1.77 | 1.71 | -0.04 | 0.12 | 0.01 | 0.861 | 1.007 | 123.50 | 23.2 |
| 12.2 | -0.21 | -0.46 | -0.10 | -0.05 | 0.01 | 0.03 | 1.71 | 1.66 | 1.69 | -0.02 | 0.09 | 0.01 | 0.852 | 0.991 | 122.56 | 22.9 |
| 12.5 | -0.20 | -0.40 | -0.09 | -0.06 | 0.04 | 0.03 | 1.56 | 1.48 | 1.58 | -0.06 | 0.10 | -0.04 | 0.814 | 0.945 | 119.72 | 22.4 |
| 13.0 | -0.19 | -0.33 | -0.10 | 0.02 | -0.01 | 0.07 | 1.39 | 1.32 | 1.51 | -0.03 | 0.07 | 0.05 | 0.778 | 0.903 | 118.93 | 21.9 |
| 13.5 | -0.20 | -0.30 | -0.19 | 0.01 | -0.01 | 0.01 | 1.22 | 1.10 | 1.30 | -0.01 | 0.13 | 0.06 | 0.706 | 0.853 | 116.69 | 22.6 |
| 14.0 | -0.11 | -0.18 | -0.12 | 0.01 | -0.04 | 0.01 | 1.01 | 0.94 | 1.11 | 0.02 | 0.04 | 0.04 | 0.669 | 0.764 | 108.46 | 20.7 |
| 14.5 | -0.03 | -0.01 | -0.01 | -0.02 | -0.01 | 0.01 | 0.92 | 0.85 | 1.00 | 0.01 | 0.02 | 0.04 | 0.673 | 0.686 | 100.82 | 17.7 |
| 15.0 | 0.11 | 0.06 | 0.07 | 0.01 | 0.00 | 0.01 | 0.83 | 0.76 | 0.86 | -0.03 | 0.04 | 0.04 | 0.670 | 0.609 | 92.65 | 15.2 |
| 15.5 | 0.13 | 0.11 | 0.12 | 0.00 | -0.02 | 0.01 | 0.80 | 0.70 | 0.85 | -0.02 | 0.03 | 0.04 | 0.674 | 0.579 | 90.98 | 14.1 |
| 16.0 | 0.13 | 0.17 | 0.10 | 0.00 | -0.03 | -0.02 | 0.72 | 0.68 | 0.78 | -0.02 | 0.03 | 0.05 | 0.659 | 0.551 | 89.32 | 13.7 |
| 16.5 | 0.21 | 0.19 | 0.17 | 0.01 | -0.01 | -0.04 | 0.65 | 0.62 | 0.65 | -0.02 | 0.00 | 0.04 | 0.655 | 0.489 | 81.71 | 12.0 |
| 17.0 | 0.23 | 0.24 | 0.21 | 0.03 | 0.00 | -0.02 | 0.66 | 0.58 | 0.58 | -0.02 | 0.03 | 0.01 | 0.662 | 0.461 | 79.35 | 11.0 |
| 17.5 | 0.27 | 0.28 | 0.29 | 0.03 | -0.01 | -0.03 | 0.59 | 0.52 | 0.55 | 0.02 | 0.03 | 0.01 | 0.671 | 0.410 | 72.77 | 9.4 |
| 18.0 | 0.31 | 0.31 | 0.33 | -0.01 | -0.01 | -0.01 | 0.54 | 0.47 | 0.53 | 0.03 | 0.01 | -0.01 | 0.679 | 0.378 | 69.05 | 8.3 |
| 18.5 | 0.35 | 0.36 | 0.37 | 0.00 | 0.00 | -0.01 | 0.51 | 0.46 | 0.51 | 0.01 | 0.02 | 0.01 | 0.697 | 0.355 | 66.61 | 7.3 |
| 19.0 | 0.35 | 0.40 | 0.37 | -0.01 | -0.02 | -0.01 | 0.47 | 0.41 | 0.49 | 0.00 | 0.02 | 0.00 | 0.695 | 0.328 | 63.08 | 6.7 |
| 19.5 | 0.40 | 0.46 | 0.39 | -0.01 | -0.02 | -0.02 | 0.41 | 0.40 | 0.44 | 0.00 | 0.00 | 0.00 | 0.708 | 0.293 | 58.01 | 5.7 |
| 20.0 | 0.44 | 0.48 | 0.44 | 0.01 | -0.01 | -0.01 | 0.41 | 0.39 | 0.41 | 0.01 | 0.00 | -0.01 | 0.727 | 0.278 | 56.44 | 5.0 |
| 20.5 | 0.45 | 0.51 | 0.47 | -0.01 | -0.01 | 0.00 | 0.37 | 0.37 | 0.38 | 0.01 | 0.00 | 0.00 | 0.736 | 0.253 | 52.58 | 4.4 |
| 21.0 | 0.48 | 0.54 | 0.50 | 0.00 | -0.02 | -0.01 | 0.34 | 0.35 | 0.36 | 0.00 | 0.02 | 0.00 | 0.749 | 0.236 | 50.14 | 3.8 |
| 21.5 | 0.52 | 0.56 | 0.53 | -0.01 | -0.02 | -0.01 | 0.33 | 0.34 | 0.34 | -0.01 | 0.00 | 0.00 | 0.763 | 0.220 | 48.00 | 3.3 |
| 22.0 | 0.55 | 0.59 | 0.56 | 0.01 | -0.02 | -0.01 | 0.31 | 0.30 | 0.31 | -0.01 | 0.00 | 0.02 | 0.776 | 0.197 | 43.94 | 2.8 |
| 22.5 | 0.58 | 0.63 | 0.60 | 0.00 | -0.02 | -0.02 | 0.28 | 0.31 | 0.29 | 0.00 | 0.00 | 0.00 | 0.797 | 0.184 | 42.07 | 2.3 |
| 23.0 | 0.63 | 0.66 | 0.65 | 0.01 | -0.01 | -0.01 | 0.28 | 0.30 | 0.28 | 0.00 | -0.01 | 0.00 | 0.824 | 0.174 | 40.51 | 1.8 |
| 23.5 | 0.68 | 0.69 | 0.69 | 0.01 | -0.01 | -0.02 | 0.27 | 0.30 | 0.30 | 0.01 | 0.00 | -0.01 | 0.847 | 0.171 | 40.64 | 1.5 |

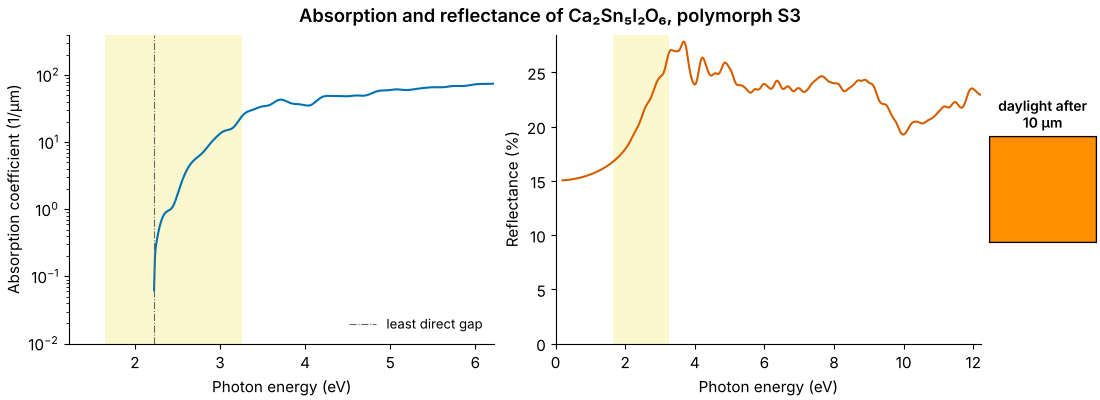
The absorption coefficient of the mean permittivity (left), and the reflectance face on as a mean over polarisations, smoothed by 0.05 eV (middle), moved up by 0.44 eV to HSE06's gap. Yellow marks the visible range. The square is the colour of daylight after 10 µm of the crystal, with no loss to reflection.

Daylight that has passed 10 µm of the crystal has the CIELAB coordinates L* 76, a* 50, b* 129, which is orange. With no shift it has L* 1, a* 6, b* 1, which is black. Daylight and the eye are the CIE's standards, D65 and the observer of 1931.

These are the most prominent peaks of the mean ε₂ between bands below 12 eV, after smoothing by 0.1 eV. The shares are those of the transitions within 0.25 eV of each, by the shells on which they start and end.

| Energy (eV) | ε₂ | Largest shares |
| --- | --- | --- |
| 3.64 | 5.50 | O p → Sn p 21%, I p → Sn p 12% and Sn s → Sn p 10% |
| 4.26 | 5.24 | O p → Sn p 21%, I p → Sn p 13% and Sn s → Sn p 9% |

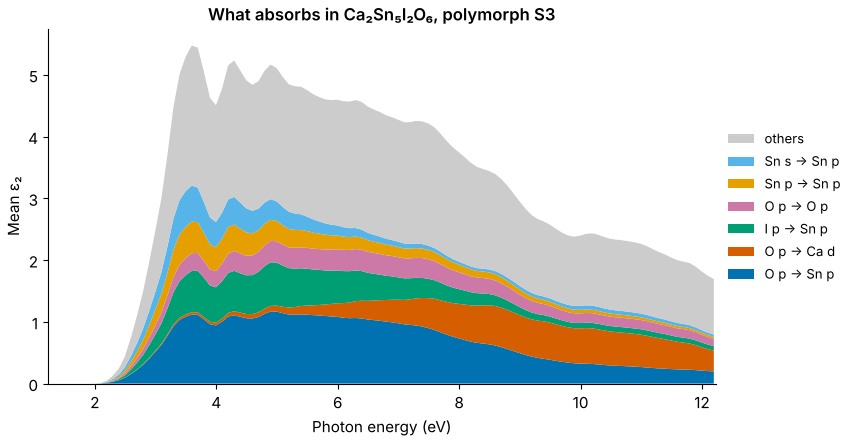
The mean ε₂, moved up by 0.44 eV to HSE06's gap, smoothed by 0.1 eV and split by the shells on which its transitions start and end. The shares are those at the coarser mesh's points, by the states' weights in the atoms' spheres.

#### Energy loss and films

A fast electron loses energy in proportion to −Im(1/ε), which peaks at a plasmon, where ε₁ passes through zero. A peak at which ε₁ stays far from zero comes from transitions between bands, and the main plasmon can lie above the range shown. Local fields, which are left out, move such peaks, and transitions above 30 eV count here only by their static part.

A free-standing film of thickness d passes the share |(1 − r²) e^(iδ) / (1 − r² e^(2iδ))|² of the light, with r = (√ε − 1)/(√ε + 1) and δ = 2π √ε d/λ. The table gives it in %, for the mean permittivity.

| Wavelength (nm) | 50 nm | 200 nm | 1000 nm |
| --- | --- | --- | --- |
| 193 | 1.5 | 0.0 | 0.0 |
| 248 | 3.8 | 0.0 | 0.0 |
| 355 | 11.6 | 0.1 | 0.0 |
| 405 | 27.4 | 3.0 | 0.0 |
| 486 | 38.8 | 33.7 | 4.5 |
| 589 | 48.4 | 58.7 | 47.6 |
| 656 | 53.1 | 49.0 | 49.4 |
| 1064 | 73.5 | 88.3 | 56.8 |
| 1550 | 85.2 | 55.7 | 98.8 |
| 2500 | 93.7 | 58.7 | 81.0 |

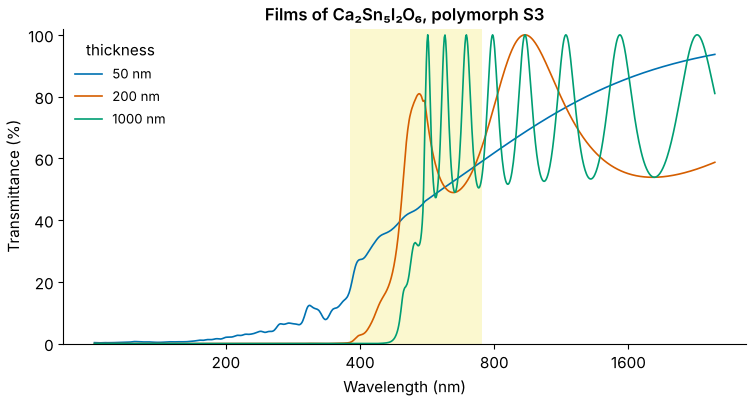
The transmittance of free-standing films of fine grains, with their interference fringes, moved up by 0.44 eV to HSE06's gap. Yellow marks the visible range.

#### Refractive index

Under the gap the principal indices are the roots of the tensor's eigenvalues, and the birefringence is the greatest less the least. The lattice's part, which lowers the index in the infrared, is left out.

| Wavelength (nm) | Least | Middle | Greatest | Mean | Birefringence |
| --- | --- | --- | --- | --- | --- |
| 589 | 2.236 | 2.520 | 2.765 | 2.507 | 0.530 |
| 656 | 2.204 | 2.448 | 2.670 | 2.440 | 0.466 |
| 1064 | 2.139 | 2.321 | 2.504 | 2.321 | 0.365 |
| 1550 | 2.121 | 2.290 | 2.462 | 2.291 | 0.342 |
| 2500 | 2.111 | 2.274 | 2.442 | 2.276 | 0.330 |
| 5000 | 2.107 | 2.267 | 2.432 | 2.269 | 0.325 |

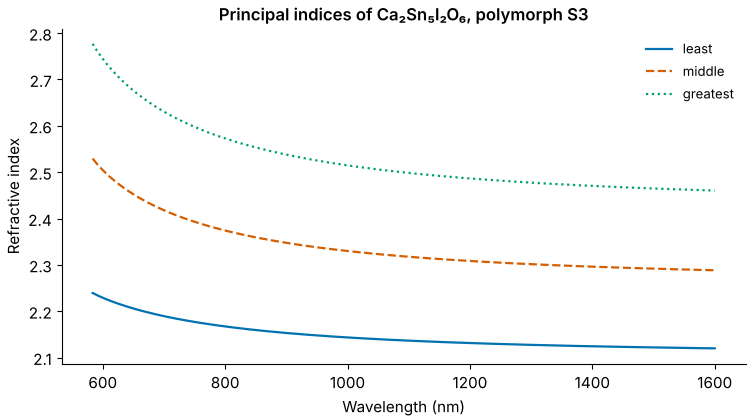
The three principal refractive indices where the crystal doesn't absorb by direct transitions, moved up by 0.44 eV to HSE06's gap. The lattice's part is left out.

Up to 1.67 eV the mean permittivity fits Sellmeier's form n² = 2.9148 + 2.2395 λ²/(λ² − 0.11614), with λ in µm, and misses by 2.4e-04 as a root mean square. From it come the group index, n − λ dn/dλ, and the dispersion of the group velocity, λ³/(2πc²) d²n/dλ². The lattice's part, which turns the dispersion negative in the infrared, is left out.

| Wavelength (nm) | Index | Group index | Dispersion (fs²/mm) |
| --- | --- | --- | --- |
| 1064 | 2.326 | 2.449 | 787 |
| 1550 | 2.295 | 2.347 | 455 |
| 2500 | 2.280 | 2.299 | 257 |

#### Excitons

The gap is indirect, so this is the exciton between the two band edges, and not the one that light makes directly. The band structure's run gave the edges' curvatures along x, y and z, as inverse masses in units of the free electron's: 1.060, 0.231, 0.840 for holes and 0.504, 0.609, 2.131 for electrons. Their means are 0.710 and 1.081, so the reduced mass is μ = 1/(0.710 + 1.081) = 0.558. With the electronic permittivity ε = 5.15, the hydrogen model binds an exciton by 13.606 eV × μ/ε² = 286 meV, at a radius of 0.529 Å × ε/μ = 4.9 Å. That radius is under 8 Å, the least at which the model is trusted here, so the number only says that the exciton is tightly bound.

#### As a solar absorber

A film of thickness d with a mirror behind it absorbs the share 1 − exp(−2αd) of each energy in the standard spectrum AM1.5G (ASTM G173, 1000 W/m²), which gives its short-circuit current J. Its dark current is taken as the emission of a perfect absorber with its gap of 2.1922 eV, without spin–orbit coupling, at 300 K: J₀ = 2πq (kT)³ (x² + 2x + 2) exp(−x)/(h³c²) = 3.00e-31 mA/cm², with q the electron's charge and x the gap over kT. So a weak edge lowers the current, and isn't allowed to raise the open-circuit voltage, V = kT ln(J/J₀ + 1)/q. The efficiency is the greatest power on the diode's curve, J × V × the fill factor, over the sunlight's. All the sunlight above the gap would give 10.8 mA/cm² and 18.7%, which is Shockley and Queisser's limit. Defects, reflection and transport are left out.

| Thickness (nm) | J (mA/cm²) | Share of the light above the gap (%) | V (V) | Fill factor | Efficiency (%) |
| --- | --- | --- | --- | --- | --- |
| 50 | 3.77 | 35 | 1.851 | 0.927 | 6.5 |
| 100 | 5.18 | 48 | 1.859 | 0.927 | 8.9 |
| 200 | 6.56 | 61 | 1.866 | 0.928 | 11.4 |
| 500 | 8.16 | 76 | 1.871 | 0.928 | 14.2 |
| 1000 | 9.14 | 85 | 1.874 | 0.928 | 15.9 |
| 2000 | 9.78 | 91 | 1.876 | 0.928 | 17.0 |
| 5000 | 10.09 | 94 | 1.877 | 0.928 | 17.6 |

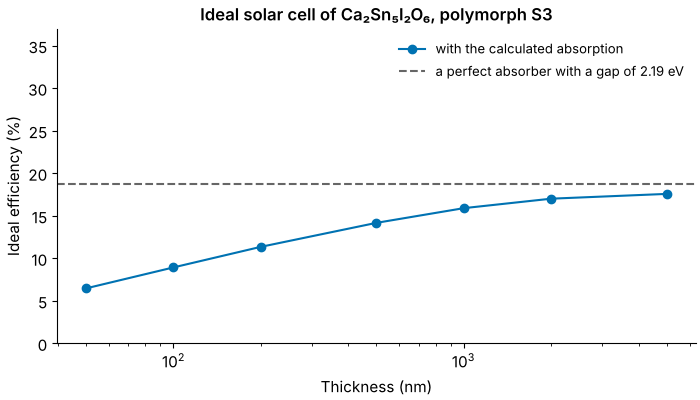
An ideal solar cell's efficiency against the film's thickness, with two passes of the light and a perfect absorber's dark current.

#### Error bars

Each value was found again from the coarser mesh's spectrum, and with the gap raised by its own error bar. Its error bar is the root of the sum of the two changes' squares. That covers the sampling of the Brillouin zone alone. The last column has each value with r²SCAN+rVV10's own gap, and so shows how much it hangs on the functional. Neither covers excitons, local fields or the lattice's motion.

|  | Finer mesh | Coarser mesh | Gap raised by its error bar | ± | With no shift |
| --- | --- | --- | --- | --- | --- |
| Mean electronic permittivity after the shift | 5.154 | 5.147 | 5.135 | 0.020 | 5.533 |
| Least principal permittivity | 4.434 | 4.434 | 4.421 | 0.013 | 4.689 |
| Greatest principal permittivity | 5.901 | 5.889 | 5.876 | 0.027 | 6.400 |
| Mean index at 589 nm | 2.5070 | 2.5026 | 2.4959 | 0.0120 | – |
| Birefringence at 589 nm without local fields | 0.5296 | 0.5233 | 0.5199 | 0.0115 | – |
| Energy at which absorption first reaches 1 per µm (eV) | 2.419 | 2.362 | 2.439 | 0.060 | 2.021 |
| Absorption 0.5 eV above the least direct gap (1/µm) | 5.84 | 6.91 | 5.89 | 1.07 | 4.84 |
| Absorption 1 eV above the least direct gap (1/µm) | 21.41 | 17.53 | 21.59 | 3.89 | 18.32 |
| Ideal solar efficiency of a 500 nm film (%) | 14.17 | 14.10 | 13.77 | 0.40 | 21.42 |
| Ideal solar efficiency of a 2 µm film (%) | 17.01 | 16.93 | 16.57 | 0.45 | 25.54 |
| Solar limit of a perfect absorber with the same gap (%) | 18.75 | 18.75 | 18.23 | 0.52 | 28.19 |
| Reflectance at 589 nm (%) | 18.40 | 18.34 | 18.25 | 0.16 | 22.02 |

The error bar of HSE06's gaps is the 0.0247 eV between its two meshes, and covers the mesh alone.

#### Limits

The shift rests on HSE06. Another hybrid can give another gap, which the error bars don't cover.

The exciton's radius is too small for the hydrogen model, so its binding is only a rough size.

Local fields differ between the axes, so they can change the birefringence by far more than its error bar here. A self-consistent response to a field includes them, and this spectrum doesn't.

Gaussians at a few k-points give the absorption just above the edge as separate bumps, and what they spill under the least direct gap is cut from ε₂ but kept in ε₁. So the onset and any thin film's efficiency are rough.

```

mean index at 589 nm: 2.527, not 2.507 (0.8% more)
local fields are still left out, and the other values, tables and pictures keep the first bands
wall time: 916 s on 16 CPU cores (AMD EPYC)
```

Further known sources of error: the limited number of empty bands.

## Carrier masses of Ca2Sn5I2O6 (S3)

The bands are VASP's, in r²SCAN, with a Hubbard U where the polymorph has one.

The values are those of state S3, which stands for the polymorph.

### The bands

The cell, in Å, is the one relaxed in r²SCAN+rVV10, with 30 atoms. Tensors below are in its Cartesian frame, directions in square brackets are the nearest short multiples of its vectors, within 8°, and k-points are fractions of its reciprocal vectors.

```
    8.3404    -0.0001     0.0015
    0.8811     8.8763    -0.0495
    1.1722     3.3939     9.5571
```

The density was found in r²SCAN without spin–orbit coupling, in VASP, with plane waves to 500 eV on a 3×3×3 mesh. rVV10, which serves the forces, is left out.

VASP printed these iterations, with the energy, its change and the residuals:

```
       N       E                     dE             d eps       ncg     rms          rms(c)
DAV:   1    -0.517444780460E+03   -0.51744E+03   -0.77094E+00  8296   0.265E+01    0.345E+00
DAV:   2    -0.517499162598E+03   -0.54382E-01   -0.81329E-01  9024   0.129E+01    0.186E+00
DAV:   3    -0.517520710018E+03   -0.21547E-01   -0.19700E-01  9160   0.469E+00    0.103E+00
DAV:   4    -0.517532850563E+03   -0.12141E-01   -0.53139E-02  9000   0.274E+00    0.522E-01
DAV:   5    -0.517533758490E+03   -0.90793E-03   -0.15902E-02  9320   0.123E+00    0.196E-01
DAV:   6    -0.517533663814E+03    0.94677E-04   -0.35302E-03  8512   0.915E-01    0.107E-01
DAV:   7    -0.517533544047E+03    0.11977E-03   -0.66158E-04  5856   0.310E-01    0.503E-02
DAV:   8    -0.517533383049E+03    0.16100E-03   -0.90044E-05  3664   0.220E-01    0.225E-02
DAV:   9    -0.517533385196E+03   -0.21468E-05   -0.59576E-05  3704   0.171E-01
   1 F= -.51753339E+03 E0= -.51753339E+03  d E =-.224283E-20
```

Transport needs the bands' slopes within a few kT of each edge, which a uniform mesh smooths over where a valley is narrow. So the levels were found on a 6×6×4 mesh, and its spacing was then halved, up to three times, wherever a band bends sharply near an edge. That gave 267 distinct k-points, 76 of them on the uniform mesh. 8 valence and 5 conduction bands come within 1.2 eV of the edges, and BoltzTraP2 fitted each by a Fourier series that reaches 93 Å in real space. The density, the levels and the fit took 6867 s on 16 CPUs (AMD EPYC).

These are the levels in eV that VASP returned at the 160 k-points that come nearest to either edge, with the nearest first. V1 is the highest valence level and C1 the lowest conduction level.

| k | V3 | V2 | V1 | C1 | C2 | C3 |
| --- | --- | --- | --- | --- | --- | --- |
| (0.5, 0.5, 0) | 2.6096 | 2.6781 | 3.1134 | 4.9283 | 5.2892 | 5.6390 |
| (0.333, 0.167, 0) | 2.6824 | 2.8957 | 2.9750 | 4.8932 | 5.3370 | 5.7769 |
| (0.5, 0.417, 0) | 2.6301 | 2.6821 | 3.1097 | 4.9288 | 5.2906 | 5.6456 |
| (0.25, 0.167, 0) | 2.6417 | 2.8209 | 2.9887 | 4.8967 | 5.3223 | 5.6932 |
| (0.333, 0.083, 0) | 2.7273 | 2.8581 | 3.0139 | 4.8969 | 5.3211 | 5.7770 |
| (0.333, 0.25, 0) | 2.6395 | 2.8750 | 2.9741 | 4.8970 | 5.3366 | 5.7648 |
| (0.25, 0.25, 0) | 2.6198 | 2.8741 | 2.9250 | 4.9003 | 5.3212 | 5.7011 |
| (0.417, 0.083, 0) | 2.7777 | 2.8946 | 3.0168 | 4.9007 | 5.3256 | 5.7743 |
| (0.417, 0.167, 0) | 2.7321 | 2.8810 | 3.0186 | 4.9012 | 5.3334 | 5.7596 |
| (0.25, 0.083, 0) | 2.6742 | 2.7736 | 3.0301 | 4.9020 | 5.3056 | 5.6889 |
| (0.417, −0.417, 0) | 2.5856 | 2.6908 | 3.0990 | 4.9408 | 5.2678 | 5.6517 |
| (0.5, 0.333, 0) | 2.6797 | 2.7022 | 3.0987 | 4.9286 | 5.2942 | 5.6677 |
| (0.417, 0.5, −0.125) | 2.5951 | 2.6847 | 3.0979 | 4.9694 | 5.3274 | 5.6502 |
| (0.333, 0.333, 0) | 2.6128 | 2.8056 | 3.0063 | 4.9058 | 5.3215 | 5.7429 |
| (0.417, 0.25, 0) | 2.6858 | 2.8247 | 3.0422 | 4.9063 | 5.3303 | 5.7297 |
| (0.5, 0.417, −0.125) | 2.6142 | 2.6786 | 3.0970 | 4.9740 | 5.3401 | 5.6513 |
| (0.417, 0.417, −0.125) | 2.6035 | 2.6897 | 3.0968 | 4.9568 | 5.3483 | 5.6633 |
| (0.5, 0, 0) | 2.8305 | 2.8766 | 3.0348 | 4.9068 | 5.3153 | 5.7695 |
| (0.417, 0, 0) | 2.8077 | 2.8638 | 3.0353 | 4.9071 | 5.3086 | 5.7742 |
| (0.417, 0.5, 0) | 2.5858 | 2.6913 | 3.0964 | 4.9298 | 5.2841 | 5.6532 |
| (0.417, −0.333, 0) | 2.6256 | 2.7044 | 3.0951 | 4.9494 | 5.2555 | 5.6688 |
| (0.5, 0.333, −0.125) | 2.6357 | 2.6925 | 3.0945 | 4.9708 | 5.3503 | 5.6592 |
| (0.5, 0.083, 0) | 2.8100 | 2.8655 | 3.0420 | 4.9098 | 5.3131 | 5.7626 |
| (0.333, 0, 0) | 2.7491 | 2.8210 | 3.0393 | 4.9099 | 5.2925 | 5.7677 |
| (0.25, 0.333, 0) | 2.6246 | 2.8426 | 2.9247 | 4.9108 | 5.3036 | 5.7171 |
| (0.5, 0.5, 0.125) | 2.6308 | 2.6730 | 3.0922 | 4.9785 | 5.3319 | 5.6556 |
| (0.417, −0.417, −0.125) | 2.6235 | 2.6909 | 3.0916 | 4.9838 | 5.3050 | 5.6500 |
| (0.167, 0.167, 0) | 2.6456 | 2.7275 | 3.0073 | 4.9125 | 5.2968 | 5.5524 |
| (0.417, 0.333, 0) | 2.6480 | 2.7579 | 3.0676 | 4.9131 | 5.3182 | 5.6953 |
| (0.167, 0.083, 0) | 2.6341 | 2.7136 | 3.0420 | 4.9161 | 5.2862 | 5.5435 |
| (0.417, 0.333, −0.125) | 2.6406 | 2.7109 | 3.0872 | 4.9476 | 5.3671 | 5.6842 |
| (0.5, 0.167, 0) | 2.7668 | 2.8249 | 3.0602 | 4.9171 | 5.3072 | 5.7395 |
| (0.417, 0.417, 0) | 2.6152 | 2.7092 | 3.0863 | 4.9206 | 5.3016 | 5.6684 |
| (0.167, 0.25, 0) | 2.6550 | 2.7823 | 2.9484 | 4.9179 | 5.2901 | 5.5735 |
| (0.25, 0, 0) | 2.6672 | 2.7641 | 3.0456 | 4.9179 | 5.2746 | 5.6857 |
| (0.417, −0.25, 0) | 2.6861 | 2.7389 | 3.0855 | 4.9486 | 5.2538 | 5.7016 |
| (0.333, 0.417, 0) | 2.5978 | 2.7401 | 3.0328 | 4.9186 | 5.2969 | 5.7152 |
| (0.5, 0.25, −0.125) | 2.6859 | 2.7210 | 3.0847 | 4.9663 | 5.3599 | 5.6866 |
| (0.417, −0.083, 0) | 2.8022 | 2.8200 | 3.0541 | 4.9205 | 5.2866 | 5.7627 |
| (0.5, 0.25, 0) | 2.7219 | 2.7614 | 3.0812 | 4.9246 | 5.3001 | 5.7033 |
| (0.333, 0.167, −0.125) | 2.6969 | 2.8487 | 3.0046 | 4.9227 | 5.3816 | 5.7566 |
| (0.5, 0.417, 0.125) | 2.6648 | 2.6885 | 3.0798 | 4.9838 | 5.3268 | 5.6657 |
| (0.417, −0.333, −0.125) | 2.6749 | 2.7171 | 3.0791 | 4.9925 | 5.2886 | 5.6660 |
| (0.333, 0.083, −0.125) | 2.7491 | 2.8569 | 3.0056 | 4.9245 | 5.3653 | 5.7418 |
| (0.25, 0.167, −0.125) | 2.6441 | 2.8468 | 2.9710 | 4.9250 | 5.3708 | 5.6633 |
| (0.333, 0.25, −0.125) | 2.6471 | 2.8024 | 3.0250 | 4.9271 | 5.3811 | 5.7557 |
| (0.25, 0.417, 0) | 2.6405 | 2.7609 | 2.9596 | 4.9274 | 5.2742 | 5.7417 |
| (0.25, 0.25, −0.125) | 2.6094 | 2.8385 | 2.9612 | 4.9284 | 5.3711 | 5.6839 |
| (0.25, 0.083, −0.125) | 2.6925 | 2.8100 | 3.0064 | 4.9290 | 5.3522 | 5.6469 |
| (0.167, 0, 0) | 2.6020 | 2.7420 | 3.0496 | 4.9304 | 5.2608 | 5.5451 |
| (0.167, 0.333, 0) | 2.6822 | 2.8308 | 2.8770 | 4.9306 | 5.2682 | 5.6081 |
| (0.333, −0.083, 0) | 2.7184 | 2.8057 | 3.0498 | 4.9320 | 5.2572 | 5.7530 |
| (0.333, 0.5, −0.125) | 2.5441 | 2.6946 | 3.0715 | 4.9673 | 5.3140 | 5.6621 |
| (0.417, −0.167, 0) | 2.7485 | 2.7844 | 3.0711 | 4.9368 | 5.2658 | 5.7374 |
| (0.333, −0.417, −0.125) | 2.5557 | 2.6988 | 3.0708 | 4.9888 | 5.2786 | 5.6499 |
| (0.417, −0.333, 0.125) | 2.5990 | 2.6921 | 3.0703 | 5.0024 | 5.3110 | 5.6720 |
| (0.417, 0.25, −0.125) | 2.6886 | 2.7548 | 3.0697 | 4.9404 | 5.3809 | 5.7131 |
| (0.417, 0.083, −0.125) | 2.7885 | 2.8466 | 3.0296 | 4.9339 | 5.3749 | 5.7540 |
| (0.5, 0.167, −0.125) | 2.7432 | 2.7643 | 3.0689 | 4.9597 | 5.3667 | 5.7251 |
| (0.333, 0, −0.125) | 2.7912 | 2.8295 | 3.0210 | 4.9348 | 5.3361 | 5.7211 |
| (0.083, 0.083, 0) | 2.6678 | 2.7440 | 3.0435 | 4.9349 | 5.2667 | 5.4296 |
| (0.417, −0.25, 0.125) | 2.6251 | 2.7203 | 3.0684 | 5.0001 | 5.3156 | 5.6966 |
| (0.417, 0.167, −0.125) | 2.7396 | 2.8078 | 3.0482 | 4.9352 | 5.3840 | 5.7413 |
| (0.333, 0.5, 0) | 2.5761 | 2.7029 | 3.0491 | 4.9359 | 5.2673 | 5.6902 |
| (0.333, 0.333, −0.125) | 2.6063 | 2.7466 | 3.0487 | 4.9360 | 5.3668 | 5.7337 |
| (0.417, −0.417, 0.125) | 2.5991 | 2.6840 | 3.0662 | 4.9982 | 5.3134 | 5.6704 |
| (0.083, 0.167, 0) | 2.6819 | 2.7087 | 3.0132 | 4.9375 | 5.2643 | 5.4476 |
| (0.25, 0.333, −0.125) | 2.5997 | 2.7798 | 2.9849 | 4.9377 | 5.3564 | 5.7111 |
| (0.333, 0.417, −0.125) | 2.5703 | 2.7081 | 3.0648 | 4.9491 | 5.3439 | 5.6955 |
| (0.333, −0.333, −0.125) | 2.6040 | 2.7215 | 3.0648 | 5.0044 | 5.2500 | 5.6571 |
| (0.417, 0, −0.125) | 2.8196 | 2.8605 | 3.0213 | 4.9391 | 5.3559 | 5.7488 |
| (0.167, 0.167, −0.125) | 2.6294 | 2.7848 | 2.9768 | 4.9399 | 5.3541 | 5.5235 |
| (0.333, 0.333, −0.25) | 2.6020 | 2.6914 | 3.0627 | 5.0576 | 5.4338 | 5.7632 |
| (0.083, 0, 0) | 2.6565 | 2.7713 | 3.0491 | 4.9420 | 5.2540 | 5.4284 |
| (0.25, 0, −0.125) | 2.7249 | 2.7763 | 3.0296 | 4.9422 | 5.3191 | 5.6349 |
| (0.333, 0.5, −0.25) | 2.5684 | 2.6874 | 3.0613 | 5.0942 | 5.3909 | 5.6555 |
| (0.417, −0.25, −0.125) | 2.7235 | 2.7731 | 3.0613 | 4.9876 | 5.2891 | 5.6911 |
| (0.417, −0.167, 0.125) | 2.6707 | 2.7623 | 3.0612 | 4.9895 | 5.3286 | 5.7362 |
| (0.167, 0.25, −0.125) | 2.6343 | 2.8338 | 2.9186 | 4.9431 | 5.3496 | 5.5537 |
| (0.5, 0.333, 0.125) | 2.6805 | 2.7549 | 3.0602 | 4.9850 | 5.3273 | 5.6846 |
| (0.333, −0.333, 0) | 2.5734 | 2.7039 | 3.0599 | 4.9752 | 5.2094 | 5.6854 |
| (0.167, 0.083, −0.125) | 2.6532 | 2.7372 | 3.0198 | 4.9444 | 5.3402 | 5.5083 |
| (0.25, −0.083, 0) | 2.6203 | 2.7762 | 3.0401 | 4.9448 | 5.2344 | 5.6838 |
| (0.333, −0.25, 0) | 2.6094 | 2.7390 | 3.0586 | 4.9769 | 5.2035 | 5.7067 |
| (0.5, 0.333, −0.25) | 2.6278 | 2.6807 | 3.0583 | 5.0890 | 5.4693 | 5.6752 |
| (0.333, −0.417, 0) | 2.5605 | 2.6930 | 3.0572 | 4.9570 | 5.2356 | 5.6785 |
| (0, 0, 0) | 2.6853 | 2.7901 | 3.0478 | 4.9466 | 5.2532 | 5.3829 |
| (0.083, 0.25, 0) | 2.6757 | 2.7141 | 2.9628 | 4.9481 | 5.2472 | 5.4821 |
| (0.417, 0.5, 0.125) | 2.6199 | 2.6943 | 3.0554 | 4.9925 | 5.3216 | 5.6838 |
| (0.333, −0.25, −0.125) | 2.6653 | 2.7622 | 3.0551 | 5.0009 | 5.2457 | 5.6727 |
| (0.333, −0.167, 0) | 2.6628 | 2.7807 | 3.0549 | 4.9582 | 5.2234 | 5.7321 |
| (0.167, 0.417, 0) | 2.7112 | 2.7801 | 2.8835 | 4.9500 | 5.2357 | 5.6557 |
| (0.25, 0.5, 0) | 2.6410 | 2.7036 | 2.9815 | 4.9507 | 5.2370 | 5.7314 |
| (0.5, 0, 0.125) | 2.7991 | 2.8667 | 3.0274 | 4.9509 | 5.3686 | 5.7627 |
| (0, 0.083, 0) | 2.6874 | 2.7822 | 3.0366 | 4.9516 | 5.2461 | 5.3926 |
| (0.417, −0.083, −0.125) | 2.8088 | 2.8591 | 3.0255 | 4.9522 | 5.3313 | 5.7347 |
| (0.167, 0.083, 0.125) | 2.6147 | 2.7096 | 3.0508 | 4.9762 | 5.3158 | 5.5753 |
| (0.25, 0.417, −0.125) | 2.5970 | 2.7198 | 3.0068 | 4.9530 | 5.3308 | 5.7245 |
| (0.167, 0.333, −0.125) | 2.6594 | 2.8155 | 2.9058 | 4.9531 | 5.3325 | 5.5956 |
| (0.5, 0.083, −0.125) | 2.7860 | 2.8157 | 3.0493 | 4.9532 | 5.3698 | 5.7544 |
| (0.417, −0.083, 0.125) | 2.7199 | 2.8013 | 3.0501 | 4.9750 | 5.3471 | 5.7712 |
| (0.5, 0.167, −0.25) | 2.6644 | 2.7461 | 3.0497 | 5.0741 | 5.4992 | 5.7051 |
| (0.333, −0.083, −0.125) | 2.7807 | 2.8146 | 3.0334 | 4.9541 | 5.3007 | 5.7031 |
| (0.5, 0.083, 0.125) | 2.7832 | 2.9014 | 3.0067 | 4.9556 | 5.3617 | 5.7547 |
| (0.167, −0.083, 0) | 2.5983 | 2.7640 | 3.0328 | 4.9561 | 5.2237 | 5.5571 |
| (0.083, 0.083, 0.125) | 2.6765 | 2.7586 | 3.0467 | 4.9869 | 5.2884 | 5.4583 |
| (0.167, 0, −0.125) | 2.6465 | 2.7355 | 3.0388 | 4.9583 | 5.3092 | 5.5086 |
| (0.417, 0.083, 0.125) | 2.7364 | 2.8800 | 3.0066 | 4.9592 | 5.3771 | 5.7849 |
| (0.25, 0.083, 0.125) | 2.6223 | 2.7166 | 3.0441 | 4.9676 | 5.3460 | 5.7222 |
| (0.167, 0, 0.125) | 2.6095 | 2.7413 | 3.0440 | 4.9828 | 5.3057 | 5.5721 |
| (0.333, −0.167, −0.125) | 2.7265 | 2.8009 | 3.0439 | 4.9795 | 5.2669 | 5.6882 |
| (0.083, −0.083, 0) | 2.6512 | 2.7840 | 3.0310 | 4.9597 | 5.2282 | 5.4435 |
| (0.167, 0.167, 0.25) | 2.6448 | 2.6753 | 3.0435 | 5.0853 | 5.3926 | 5.6417 |
| (0.25, 0, 0.125) | 2.5776 | 2.7353 | 3.0435 | 4.9788 | 5.3265 | 5.7179 |
| (0.333, 0.167, 0.5) | 2.5915 | 2.6706 | 3.0428 | 5.2378 | 5.5801 | 5.8147 |
| (0.083, 0, −0.125) | 2.6471 | 2.7583 | 3.0420 | 4.9738 | 5.3019 | 5.4130 |
| (0.083, 0.167, −0.125) | 2.6585 | 2.7178 | 2.9884 | 4.9617 | 5.3184 | 5.4435 |
| (0.083, 0, 0.125) | 2.6667 | 2.7788 | 3.0418 | 4.9840 | 5.2904 | 5.4547 |
| (0.333, 0.167, 0.125) | 2.6519 | 2.8422 | 2.9916 | 4.9621 | 5.3772 | 5.8001 |
| (0.333, 0.083, 0.125) | 2.6783 | 2.8006 | 3.0272 | 4.9624 | 5.3697 | 5.8076 |
| (0.417, −0.167, −0.125) | 2.7700 | 2.8296 | 3.0411 | 4.9709 | 5.3063 | 5.7156 |
| (0, 0, 0.125) | 2.6832 | 2.7879 | 3.0409 | 4.9819 | 5.2893 | 5.3973 |
| (0.417, 0.167, 0.125) | 2.7027 | 2.9207 | 2.9645 | 4.9630 | 5.3783 | 5.7692 |
| (0.083, 0.083, −0.125) | 2.6602 | 2.7270 | 3.0269 | 4.9632 | 5.3194 | 5.4175 |
| (0.417, 0, 0.125) | 2.7472 | 2.8370 | 3.0341 | 4.9634 | 5.3653 | 5.7873 |
| (0.333, 0, 0.125) | 2.6708 | 2.7824 | 3.0399 | 4.9726 | 5.3484 | 5.8012 |
| (0.083, 0.333, 0) | 2.7285 | 2.7494 | 2.9009 | 4.9646 | 5.2196 | 5.5314 |
| (0.25, −0.083, −0.125) | 2.6955 | 2.7851 | 3.0345 | 4.9652 | 5.2789 | 5.6304 |
| (0, 0.167, 0) | 2.6930 | 2.7597 | 3.0059 | 4.9655 | 5.2256 | 5.4207 |
| (0.333, −0.083, 0.125) | 2.6290 | 2.7759 | 3.0379 | 4.9922 | 5.3179 | 5.7802 |
| (0, 0.083, 0.125) | 2.6834 | 2.7905 | 3.0375 | 4.9953 | 5.2730 | 5.4054 |
| (0.5, 0.167, 0.125) | 2.7485 | 2.8885 | 3.0095 | 4.9663 | 5.3496 | 5.7362 |
| (0.417, 0.417, 0.125) | 2.6332 | 2.7397 | 3.0368 | 4.9872 | 5.3349 | 5.7009 |
| (0.25, 0.167, 0.125) | 2.6277 | 2.7387 | 3.0185 | 4.9674 | 5.3503 | 5.7278 |
| (0.083, 0.25, −0.125) | 2.6895 | 2.7634 | 2.9309 | 4.9678 | 5.3062 | 5.4834 |
| (0.5, 0.5, 0.25) | 2.6569 | 2.6863 | 3.0349 | 5.1081 | 5.4399 | 5.6960 |
| (0.5, 0.25, 0.125) | 2.7097 | 2.8292 | 3.0346 | 4.9783 | 5.3360 | 5.7107 |
| (0.167, −0.083, −0.125) | 2.6079 | 2.7608 | 3.0339 | 4.9822 | 5.2686 | 5.5221 |
| (0.333, 0.25, 0.125) | 2.6259 | 2.8875 | 2.9351 | 4.9697 | 5.3689 | 5.7843 |
| (0.167, 0.417, −0.125) | 2.6866 | 2.7383 | 2.9332 | 4.9702 | 5.3051 | 5.6475 |
| (0.083, −0.083, −0.125) | 2.6398 | 2.7798 | 3.0332 | 4.9948 | 5.2680 | 5.4308 |
| (0.333, −0.333, −0.25) | 2.6476 | 2.7410 | 3.0330 | 5.1234 | 5.3407 | 5.6275 |
| (0.333, −0.167, 0.125) | 2.5936 | 2.7524 | 3.0323 | 5.0164 | 5.2857 | 5.7489 |
| (0.417, 0.25, 0.125) | 2.6664 | 2.8875 | 2.9743 | 4.9716 | 5.3685 | 5.7454 |
| (0.167, 0.167, 0.125) | 2.6212 | 2.6841 | 3.0313 | 4.9808 | 5.3109 | 5.5907 |
| (0.25, −0.167, −0.125) | 2.6459 | 2.7839 | 3.0298 | 4.9952 | 5.2394 | 5.6330 |
| (0.333, 0.333, 0.5) | 2.6209 | 2.6418 | 3.0292 | 5.2788 | 5.5306 | 5.8642 |
| (0.333, 0.167, −0.25) | 2.6948 | 2.7668 | 3.0287 | 5.0375 | 5.4651 | 5.7603 |
| (0.083, 0.167, 0.125) | 2.6925 | 2.7257 | 3.0286 | 5.0002 | 5.2719 | 5.4806 |
| (0.25, 0.5, −0.125) | 2.5748 | 2.6933 | 3.0188 | 4.9751 | 5.2944 | 5.6798 |
| (0.333, −0.25, 0.125) | 2.5990 | 2.7143 | 3.0272 | 5.0353 | 5.2621 | 5.7187 |
| (0.333, 0, 0.25) | 2.5787 | 2.7337 | 3.0270 | 5.0869 | 5.4785 | 5.8024 |
| (0.25, 0.25, 0.125) | 2.6281 | 2.7877 | 2.9689 | 4.9766 | 5.3387 | 5.7361 |
| (0.167, 0, 0.25) | 2.6324 | 2.7382 | 3.0263 | 5.0659 | 5.4154 | 5.6180 |
| (0.167, 0.5, 0) | 2.7016 | 2.7362 | 2.9081 | 4.9774 | 5.1957 | 5.7104 |
| (0.25, −0.25, −0.125) | 2.5985 | 2.7562 | 3.0258 | 5.0213 | 5.2121 | 5.6389 |
| (0.25, −0.167, 0) | 2.5864 | 2.7673 | 3.0258 | 4.9791 | 5.1911 | 5.6838 |
| (0.25, −0.333, −0.125) | 2.5686 | 2.7197 | 3.0247 | 5.0241 | 5.2159 | 5.6455 |
| (0, 0.083, −0.125) | 2.6876 | 2.7698 | 3.0235 | 4.9790 | 5.2890 | 5.4116 |
| (0, 0, 0.25) | 2.6746 | 2.7806 | 3.0234 | 5.0447 | 5.3575 | 5.4791 |

BoltzTraP2 returned 3.1133 eV for the valence band's top and 4.8903 eV for the conduction band's bottom. Their difference is a gap of 1.777 eV, against 1.748 eV in the run that relaxed the cell, which had rVV10 and other settings. A semilocal gap is too narrow, and a hybrid functional widens it by mixing in exact exchange. In separate runs in our DFT code, the dielectric-dependent hybrid of r²SCAN made this state's gap 0.954 eV wider than r²SCAN did, so for transport the two sides were moved that much further apart. That matters only for carriers that heat excites across it, and leaves the masses as they are.

A series can swing between its points, so 40 further k-points beside the edges were calculated and kept out of the fit:

| k | V1 calculated | V1 fitted | C1 calculated | C1 fitted |
| --- | --- | --- | --- | --- |
| (0.155, 0.159, 0.007) | 3.0144 | 3.0143 | 4.9172 | 4.9171 |
| (0.158, 0.185, −0.039) | 2.9873 | 2.9880 | 4.9121 | 4.9119 |
| (0.199, 0.12, −0.024) | 3.0209 | 3.0217 | 4.9039 | 4.9036 |
| (0.226, 0.205, −0.102) | 2.9505 | 2.9508 | 4.9157 | 4.9153 |
| (0.322, −0.007, 0.007) | 3.0418 | 3.0419 | 4.9138 | 4.9138 |
| (0.325, 0.019, −0.039) | 3.0315 | 3.0315 | 4.9042 | 4.9039 |
| (0.365, −0.047, −0.024) | 3.0450 | 3.0447 | 4.9162 | 4.9161 |
| (0.392, 0.038, −0.102) | 3.0205 | 3.0208 | 4.9203 | 4.9203 |
| (0.322, 0.159, 0.007) | 2.9783 | 2.9768 | 4.8944 | 4.8945 |
| (0.325, 0.185, −0.039) | 2.9757 | 2.9769 | 4.8912 | 4.8910 |
| (0.365, 0.12, −0.024) | 2.9998 | 3.0006 | 4.8935 | 4.8934 |
| (0.392, 0.205, −0.102) | 3.0428 | 3.0427 | 4.9187 | 4.9186 |
| (0.322, 0.326, 0.007) | 2.9892 | 2.9878 | 4.9065 | 4.9065 |
| (0.325, 0.352, −0.039) | 3.0221 | 3.0231 | 4.9055 | 4.9051 |
| (0.365, 0.286, −0.024) | 3.0264 | 3.0265 | 4.9001 | 4.9000 |
| (0.392, 0.371, −0.102) | 3.0839 | 3.0837 | 4.9334 | 4.9334 |
| (0.322, 0.326, −0.243) | 3.0574 | 3.0571 | 5.0474 | 5.0475 |
| (0.325, 0.352, −0.289) | 3.0613 | 3.0616 | 5.1074 | 5.1062 |
| (0.365, 0.286, −0.274) | 3.0645 | 3.0649 | 5.0817 | 5.0817 |
| (0.392, 0.371, −0.352) | 3.0501 | 3.0512 | 5.1925 | 5.1940 |
| (0.322, 0.493, −0.243) | 3.0607 | 3.0608 | 5.0832 | 5.0833 |
| (0.325, −0.481, −0.289) | 3.0481 | 3.0477 | 5.1484 | 5.1482 |
| (0.365, 0.453, −0.274) | 3.0642 | 3.0649 | 5.1137 | 5.1138 |
| (0.392, −0.462, −0.352) | 3.0104 | 3.0058 | 5.2348 | 5.2341 |
| (0.488, −0.007, 0.007) | 3.0354 | 3.0353 | 4.9072 | 4.9072 |
| (0.491, 0.019, −0.039) | 3.0355 | 3.0353 | 4.9106 | 4.9107 |
| (−0.468, −0.047, −0.024) | 3.0286 | 3.0291 | 4.9084 | 4.9085 |
| (−0.441, 0.038, −0.102) | 3.0437 | 3.0435 | 4.9479 | 4.9480 |
| (0.488, 0.159, 0.007) | 3.0524 | 3.0522 | 4.9143 | 4.9143 |
| (0.491, 0.185, −0.039) | 3.0695 | 3.0697 | 4.9202 | 4.9202 |
| (−0.468, 0.12, −0.024) | 3.0603 | 3.0605 | 4.9207 | 4.9207 |
| (−0.441, 0.205, −0.102) | 3.0754 | 3.0753 | 4.9707 | 4.9707 |
| (0.488, 0.326, 0.007) | 3.0937 | 3.0938 | 4.9264 | 4.9264 |
| (0.491, 0.352, −0.039) | 3.1035 | 3.1034 | 4.9298 | 4.9300 |
| (−0.468, 0.286, −0.024) | 3.0954 | 3.0952 | 4.9370 | 4.9370 |
| (−0.441, 0.371, −0.102) | 3.0871 | 3.0872 | 4.9763 | 4.9763 |
| (0.488, 0.493, 0.007) | 3.1126 | 3.1126 | 4.9285 | 4.9285 |
| (0.491, −0.481, −0.039) | 3.1112 | 3.1111 | 4.9336 | 4.9336 |
| (−0.468, 0.453, −0.024) | 3.1095 | 3.1095 | 4.9335 | 4.9335 |
| (−0.441, −0.462, −0.102) | 3.0725 | 3.0727 | 4.9691 | 4.9692 |

Over all the bands, weighted by how near each level is to its edge, the root mean square miss is 0.7 meV. The series overshoots the calculated edges by 3 meV at most.

### Valleys and band edges

A valley is a minimum of a band's distance from the gap. Minima with a barrier of under 15 meV between them count as one valley, which is placed at a point of symmetry if it holds one, and its depth is that of its lowest point. These lie within 0.3 eV of their edge. Copies are those that symmetry makes, less any that are joined in that way, and more copies or bands hold more carriers at the same energy.

| Carriers | k | Depth (eV) | Copies | Bands |
| --- | --- | --- | --- | --- |
| holes | (0.5, 0.5, 0) | 0.000 | 1 | 1 |
| holes | (−0.438, −0.167, −0.125) | 0.191 | 2 | 1 |
| holes | (0.5, 0, 0) | 0.283 | 1 | 1 |
| electrons | (0.312, 0.167, −0.021) | 0.000 | 2 | 1 |
| electrons | (0.125, −0.333, 0) | 0.207 | 2 | 1 |

The highest valence band is 0.28 eV wide among the calculated points, and the lowest conduction band 0.43 eV.

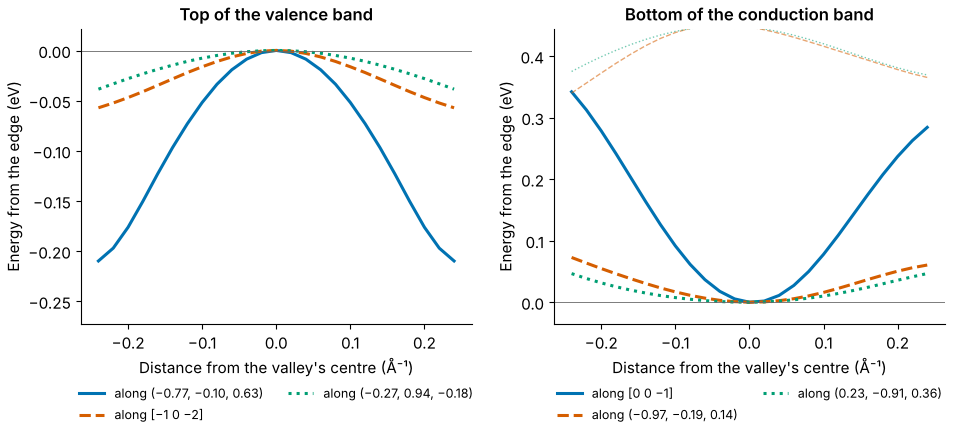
The interpolated bands of Ca2Sn5I2O6 (S3) near each edge, in r²SCAN, along the three principal axes of that side's conductivity. Thick lines are the band at the edge, and thin ones any of the next three that come into view. The two panels have their own scales.

The band at the holes' edge, in eV from that edge, through k = (0.5, 0.5, 0):

| Distance (Å⁻¹) | Along (−0.77, −0.10, 0.63) | Along [−1 0 −2] | Along (−0.27, 0.94, −0.18) |
| --- | --- | --- | --- |
| −0.24 | −0.2098 | −0.0571 | −0.0385 |
| −0.22 | −0.1970 | −0.0523 | −0.0332 |
| −0.20 | −0.1762 | −0.0469 | −0.0280 |
| −0.18 | −0.1503 | −0.0410 | −0.0232 |
| −0.16 | −0.1229 | −0.0347 | −0.0187 |
| −0.14 | −0.0968 | −0.0283 | −0.0146 |
| −0.12 | −0.0730 | −0.0220 | −0.0108 |
| −0.10 | −0.0518 | −0.0162 | −0.0076 |
| −0.08 | −0.0336 | −0.0109 | −0.0049 |
| −0.06 | −0.0192 | −0.0064 | −0.0027 |
| −0.04 | −0.0086 | −0.0029 | −0.0012 |
| −0.02 | −0.0021 | −0.0006 | −0.0002 |
| 0.00 | 0.0001 | 0.0001 | 0.0001 |
| 0.02 | −0.0021 | −0.0006 | −0.0002 |
| 0.04 | −0.0086 | −0.0029 | −0.0012 |
| 0.06 | −0.0192 | −0.0064 | −0.0027 |
| 0.08 | −0.0336 | −0.0109 | −0.0049 |
| 0.10 | −0.0518 | −0.0162 | −0.0076 |
| 0.12 | −0.0730 | −0.0220 | −0.0108 |
| 0.14 | −0.0968 | −0.0283 | −0.0146 |
| 0.16 | −0.1229 | −0.0347 | −0.0187 |
| 0.18 | −0.1503 | −0.0410 | −0.0232 |
| 0.20 | −0.1762 | −0.0469 | −0.0280 |
| 0.22 | −0.1970 | −0.0523 | −0.0332 |
| 0.24 | −0.2098 | −0.0571 | −0.0385 |

Its rise is its mean move away from the gap at ±0.04 Å⁻¹, and a parabola has m/mₑ = 3.81 eV Å² × k² over that rise. These masses are the fitted series' at this one point, and the next section's average over all the warm carriers.

| Along | Rise (meV) | Mass (mₑ) |
| --- | --- | --- |
| (−0.77, −0.10, 0.63) | 8.70 | 0.70 |
| [−1 0 −2] | 3.00 | 2.0 |
| (−0.27, 0.94, −0.18) | 1.30 | 4.7 |

The band at the electrons' edge, in eV from that edge, through k = (0.312, 0.167, −0.021):

| Distance (Å⁻¹) | Along [0 0 −1] | Along (−0.97, −0.19, 0.14) | Along (0.23, −0.91, 0.36) |
| --- | --- | --- | --- |
| −0.24 | 0.3419 | 0.0727 | 0.0465 |
| −0.22 | 0.3124 | 0.0636 | 0.0385 |
| −0.20 | 0.2784 | 0.0547 | 0.0314 |
| −0.18 | 0.2412 | 0.0462 | 0.0251 |
| −0.16 | 0.2023 | 0.0381 | 0.0196 |
| −0.14 | 0.1634 | 0.0304 | 0.0149 |
| −0.12 | 0.1260 | 0.0232 | 0.0108 |
| −0.10 | 0.0916 | 0.0168 | 0.0075 |
| −0.08 | 0.0615 | 0.0112 | 0.0048 |
| −0.06 | 0.0366 | 0.0066 | 0.0026 |
| −0.04 | 0.0177 | 0.0031 | 0.0011 |
| −0.02 | 0.0054 | 0.0009 | 0.0002 |
| 0.00 | 0.0000 | 0.0000 | 0.0000 |
| 0.02 | 0.0019 | 0.0006 | 0.0005 |
| 0.04 | 0.0110 | 0.0025 | 0.0018 |
| 0.06 | 0.0273 | 0.0057 | 0.0039 |
| 0.08 | 0.0499 | 0.0103 | 0.0066 |
| 0.10 | 0.0777 | 0.0159 | 0.0100 |
| 0.12 | 0.1089 | 0.0225 | 0.0142 |
| 0.14 | 0.1420 | 0.0296 | 0.0190 |
| 0.16 | 0.1752 | 0.0369 | 0.0243 |
| 0.18 | 0.2072 | 0.0439 | 0.0299 |
| 0.20 | 0.2367 | 0.0504 | 0.0357 |
| 0.22 | 0.2626 | 0.0560 | 0.0413 |
| 0.24 | 0.2841 | 0.0604 | 0.0466 |

Its rises and masses are found in the same way.

| Along | Rise (meV) | Mass (mₑ) |
| --- | --- | --- |
| [0 0 −1] | 14.35 | 0.42 |
| (−0.97, −0.19, 0.14) | 2.80 | 2.2 |
| (0.23, −0.91, 0.36) | 1.45 | 4.2 |

### Effective masses

The mass that counts for conduction averages over every valley and band that the carriers occupy. With one time τ between collisions, σ = ne²τ/m, so the calculated σ/τ and n give the tensor 1/m without any knowledge of τ.

For holes at 300 K, BoltzTraP2 returned these densities and conductivities, with σ/τ in 10¹⁶ S/(m s):

| Fermi level into the band (eV) | Holes per cm³ | xx | xy | xz | yy | yz | zz |
| --- | --- | --- | --- | --- | --- | --- | --- |
| −0.240 | 1.05×10¹⁶ | 0.0201 | 0.0019 | −0.0114 | 0.0061 | −0.0014 | 0.0156 |
| −0.220 | 2.28×10¹⁶ | 0.0436 | 0.0042 | −0.0247 | 0.0132 | −0.0030 | 0.0337 |
| −0.200 | 4.95×10¹⁶ | 0.0946 | 0.0091 | −0.0535 | 0.0287 | −0.0066 | 0.0731 |
| −0.180 | 1.07×10¹⁷ | 0.2050 | 0.0197 | −0.1159 | 0.0621 | −0.0143 | 0.1585 |
| −0.160 | 2.33×10¹⁷ | 0.4442 | 0.0428 | −0.2512 | 0.1346 | −0.0310 | 0.3435 |
| −0.140 | 5.04×10¹⁷ | 0.9621 | 0.0927 | −0.5442 | 0.2915 | −0.0672 | 0.7439 |
| −0.120 | 1.09×10¹⁸ | 2.0817 | 0.2007 | −1.1776 | 0.6311 | −0.1457 | 1.6096 |
| −0.100 | 2.36×10¹⁸ | 4.4948 | 0.4339 | −2.5437 | 1.3643 | −0.3161 | 3.4758 |
| −0.080 | 5.08×10¹⁸ | 9.6620 | 0.9352 | −5.4726 | 2.9404 | −0.6862 | 7.4729 |
| −0.060 | 1.09×10¹⁹ | 20.5772 | 2.0034 | −11.6760 | 6.2969 | −1.4918 | 15.9219 |
| −0.040 | 2.30×10¹⁹ | 43.0154 | 4.2383 | −24.4981 | 13.3149 | −3.2489 | 33.3145 |
| −0.020 | 4.73×10¹⁹ | 86.8686 | 8.7606 | −49.8277 | 27.5080 | −7.0776 | 67.4107 |
| 0.000 | 9.37×10¹⁹ | 165.7660 | 17.4244 | −96.2902 | 54.7387 | −15.2893 | 129.1610 |

Between those rows, the 1.0×10¹⁷ holes per cm³ of a net doping of 10¹⁷ have this σ/τ, in the same unit:

```
    0.1911     0.0184    -0.1081
    0.0184     0.0579    -0.0133
   -0.1081    -0.0133     0.1477
```

Dividing by ne²/mₑ = 0.2818, also in that unit, gives 1/m in 1/mₑ:

```
    0.678     0.065    -0.383
    0.065     0.205    -0.047
   -0.383    -0.047     0.524
```

Its principal masses are 1.0 along (0.77, 0.10, −0.63), 4.7 along [1 0 2] and 5.1 along (−0.27, 0.94, −0.18). The conductivity mass of grains side by side is their harmonic mean, 2.13 mₑ. The Fermi level lies 0.182 eV from the edge, inside the gap, where one parabolic band of free electrons would hold 2.21×10¹⁶ per cm³. The density-of-states mass is therefore (1.00×10¹⁷/2.21×10¹⁶)^(2/3) = 2.73 mₑ.

With four different tenths of the k-points left out of the fit, though never the two at the edges, the conductivity mass is 2.125, 2.136, 2.125 and 2.131. Its largest change, 0.0062 mₑ, is taken as the error from the sampling.

For electrons at 300 K, BoltzTraP2 returned these densities and conductivities, with σ/τ in 10¹⁶ S/(m s):

| Fermi level into the band (eV) | Electrons per cm³ | xx | xy | xz | yy | yz | zz |
| --- | --- | --- | --- | --- | --- | --- | --- |
| −0.241 | 1.03×10¹⁶ | 0.0074 | 0.0017 | 0.0030 | 0.0133 | 0.0197 | 0.0534 |
| −0.221 | 2.23×10¹⁶ | 0.0160 | 0.0038 | 0.0064 | 0.0288 | 0.0428 | 0.1158 |
| −0.201 | 4.84×10¹⁶ | 0.0346 | 0.0082 | 0.0139 | 0.0625 | 0.0927 | 0.2510 |
| −0.181 | 1.05×10¹⁷ | 0.0749 | 0.0177 | 0.0301 | 0.1354 | 0.2009 | 0.5440 |
| −0.161 | 2.27×10¹⁷ | 0.1624 | 0.0384 | 0.0653 | 0.2934 | 0.4354 | 1.1788 |
| −0.141 | 4.92×10¹⁷ | 0.3516 | 0.0831 | 0.1414 | 0.6354 | 0.9430 | 2.5529 |
| −0.121 | 1.07×10¹⁸ | 0.7604 | 0.1796 | 0.3058 | 1.3747 | 2.0402 | 5.5232 |
| −0.101 | 2.30×10¹⁸ | 1.6401 | 0.3867 | 0.6601 | 2.9674 | 4.4046 | 11.9234 |
| −0.081 | 4.95×10¹⁸ | 3.5176 | 0.8260 | 1.4180 | 6.3745 | 9.4653 | 25.6194 |
| −0.061 | 1.05×10¹⁹ | 7.4559 | 1.7353 | 3.0156 | 13.5569 | 20.1451 | 54.5117 |
| −0.041 | 2.20×10¹⁹ | 15.4335 | 3.5248 | 6.2859 | 28.2567 | 42.0520 | 113.7280 |
| −0.021 | 4.45×10¹⁹ | 30.5727 | 6.7140 | 12.6272 | 56.7229 | 84.6592 | 228.7130 |
| −0.001 | 8.51×10¹⁹ | 56.3583 | 11.4455 | 23.8906 | 107.0230 | 160.5210 | 432.8270 |

Between those rows, the 1.0×10¹⁷ electrons per cm³ of a net doping of 10¹⁷ have this σ/τ, in the same unit:

```
    0.0714     0.0169     0.0287
    0.0169     0.1291     0.1915
    0.0287     0.1915     0.5185
```

Dividing by ne²/mₑ = 0.2818, also in that unit, gives 1/m in 1/mₑ:

```
    0.253     0.060     0.102
    0.060     0.458     0.680
    0.102     0.680     1.840
```

Its principal masses are 0.47 along [0 0 1], 4.0 along (0.97, 0.19, −0.14) and 5.7 along (−0.23, 0.91, −0.36). The conductivity mass of grains side by side is their harmonic mean, 1.18 mₑ. The Fermi level lies 0.182 eV from the edge, inside the gap, where one parabolic band of free electrons would hold 2.18×10¹⁶ per cm³. The density-of-states mass is therefore (1.00×10¹⁷/2.18×10¹⁶)^(2/3) = 2.76 mₑ.

With four different tenths of the k-points left out of the fit, though never the two at the edges, the conductivity mass is 1.180, 1.176, 1.175 and 1.176. Its largest change, 0.0046 mₑ, is taken as the error from the sampling. BoltzTraP2's four fits and sums, for both carriers, took 9 s on 4 CPUs (AMD EPYC).

Hotter carriers reach further from the edge, where a band is no longer a parabola and other valleys begin:

| Carriers | T (K) | Lightest | Middle | Heaviest | Conductivity mass | Density-of-states mass |
| --- | --- | --- | --- | --- | --- | --- |
| holes | 300 | 1.00 | 4.72 | 5.11 | 2.13 | 2.73 |
| holes | 600 | 1.55 | 6.01 | 9.11 | 3.26 | 3.21 |
| holes | 900 | 2.05 | 7.29 | 13.0 | 4.27 | 3.21 |
| electrons | 300 | 0.471 | 4.00 | 5.69 | 1.18 | 2.76 |
| electrons | 600 | 0.561 | 5.41 | 7.33 | 1.43 | 2.58 |
| electrons | 900 | 0.682 | 6.18 | 9.28 | 1.73 | 2.43 |

### The undoped crystal

A band holds carriers as N = 2(m kT/2πħ²)^(3/2) levels at its edge would, with m the density-of-states mass above. Heat then excites nᵢ = √(N_c N_v) exp(−E_g/2kT) of each kind. The gap is 1.777 + 0.954 = 2.731 eV, with the correction from the dielectric-dependent hybrid of r²SCAN, and is kept at its value for atoms at rest. Hybrids differ in how much exact exchange they mix in, and so in the gap. In the calculation of this polymorph's optics, HSE06 widens it by 2.192 − 1.748 = 0.444 eV. That would multiply nᵢ at 300 K by exp((0.954 − 0.444) eV/2kT), which is about 19000, and shows how uncertain nᵢ is.

| T (K) | N_c (per cm³) | N_v (per cm³) | E_g/2kT | nᵢ (per cm³) | Fermi level above the valence top (eV) |
| --- | --- | --- | --- | --- | --- |
| 300 | 1.15×10²⁰ | 1.13×10²⁰ | 52.82 | 0.00131 | 1.365 |
| 600 | 2.94×10²⁰ | 4.09×10²⁰ | 26.41 | 1.18×10⁹ | 1.374 |
| 900 | 4.93×10²⁰ | 7.52×10²⁰ | 17.61 | 1.37×10¹³ | 1.382 |

### Limits

A mass's error bar is its largest change when a tenth of the k-points is left out of the fit. That covers the sampling alone, and not the functional or the model. Along [1 0 2] and (−0.27, 0.94, −0.18) the holes' mass is over 3, so their motion that way would be by hopping, and band transport's values along it aren't to be believed. Along (0.97, 0.19, −0.14) and (−0.23, 0.91, −0.36) the electrons' mass is over 3, so their motion that way would be by hopping, and band transport's values along it aren't to be believed. Spin–orbit coupling is left out of S3, though heavy elements make up much of a band edge in the run that relaxed the cell, so that side's mass is uncertain. No Boltzmann mobility is given. It would need the static permittivity and the elastic constants of this cell from DFT. Whether the crystal can be doped is a question for its defects.

## Thermoelectric transport in Ca2Sn5I2O6 (S3)

The bands are VASP's, in r²SCAN, with a Hubbard U where the polymorph has one.

The values are those of state S3, which stands for the polymorph. The bands, and any rates of scattering, are those of the calculation of the carriers.

### From the bands alone

The Seebeck coefficient S is the mean entropy that a carrier takes with it, over its charge. It depends on how the time between collisions changes with energy, and not on its size, so with few carriers, all of one kind, the bands nearly settle it. Rigid bands are filled to each doping. Two simple models show how much it hangs on the scattering: one time for all carriers, and a rate in proportion to the density of states, as sound waves give. σ/τ is the conductivity for each second of that one time. A mean S is tr(σS)/tr σ, in which each direction counts by its conductivity, so off-diagonal terms can put it outside the three entries shown. The second model's rate can turn the sign of S, which is that model's doing and no prediction. Where heat excites about as many carriers as the doping gives, electrons and holes cancel in S, which then hangs on the gap and on the ratio of their times.

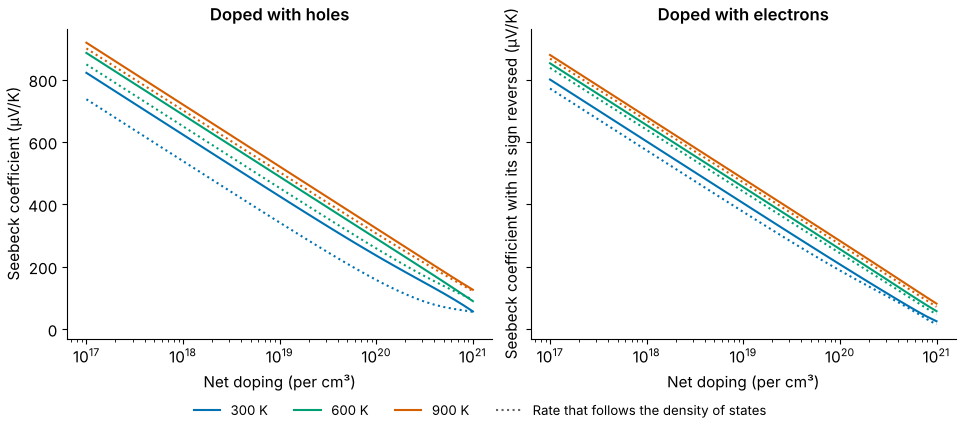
The Seebeck coefficient of Ca2Sn5I2O6 (S3) from its bands alone, for grains side by side. Solid lines give every carrier the same time between collisions, and dotted ones a rate of scattering in proportion to the density of states.

With holes, BoltzTraP2's sums give the following, with S in μV/K:

| T (K) | Net doping per cm³ | Fermi level into the band (eV) | S xx | S yy | S zz | Mean S | Mean S in the second model | σ/τ (S/(m s)) |
| --- | --- | --- | --- | --- | --- | --- | --- | --- |
| 300 | 10¹⁷ | −0.182 | +800 | +865 | +810 | +822 | +737 | 1.32×10¹⁵ |
| 300 | 3×10¹⁷ | −0.153 | +705 | +771 | +715 | +727 | +642 | 3.97×10¹⁵ |
| 300 | 10¹⁸ | −0.122 | +601 | +667 | +612 | +623 | +539 | 1.32×10¹⁶ |
| 300 | 3×10¹⁸ | −0.094 | +507 | +573 | +517 | +529 | +444 | 3.96×10¹⁶ |
| 300 | 10¹⁹ | −0.062 | +404 | +469 | +414 | +426 | +342 | 1.31×10¹⁷ |
| 300 | 3×10¹⁹ | −0.033 | +311 | +376 | +322 | +333 | +250 | 3.89×10¹⁷ |
| 300 | 10²⁰ | +0.002 | +213 | +277 | +224 | +236 | +158 | 1.24×10¹⁸ |
| 300 | 3×10²⁰ | +0.039 | +129 | +187 | +141 | +153 | +90 | 3.34×10¹⁸ |
| 300 | 10²¹ | +0.096 | +34 | +75 | +50 | +57 | +55 | 8.26×10¹⁸ |
| 600 | 10¹⁷ | −0.430 | +869 | +910 | +874 | +885 | +849 | 8.65×10¹⁴ |
| 600 | 3×10¹⁷ | −0.373 | +774 | +815 | +780 | +791 | +754 | 2.60×10¹⁵ |
| 600 | 10¹⁸ | −0.311 | +670 | +711 | +676 | +687 | +650 | 8.65×10¹⁵ |
| 600 | 3×10¹⁸ | −0.254 | +576 | +616 | +581 | +592 | +556 | 2.59×10¹⁶ |
| 600 | 10¹⁹ | −0.191 | +472 | +513 | +477 | +489 | +452 | 8.62×10¹⁶ |
| 600 | 3×10¹⁹ | −0.134 | +378 | +418 | +383 | +394 | +359 | 2.57×10¹⁷ |
| 600 | 10²⁰ | −0.069 | +274 | +313 | +279 | +290 | +259 | 8.35×10¹⁷ |
| 600 | 3×10²⁰ | −0.005 | +181 | +217 | +185 | +196 | +174 | 2.34×10¹⁸ |
| 600 | 10²¹ | +0.083 | +82 | +105 | +77 | +90 | +94 | 6.15×10¹⁸ |
| 900 | 10¹⁷ | −0.692 | +918 | +934 | +903 | +918 | +900 | 6.59×10¹⁴ |
| 900 | 3×10¹⁷ | −0.607 | +823 | +839 | +808 | +823 | +805 | 1.98×10¹⁵ |
| 900 | 10¹⁸ | −0.514 | +719 | +735 | +704 | +720 | +701 | 6.59×10¹⁵ |
| 900 | 3×10¹⁸ | −0.428 | +625 | +641 | +610 | +625 | +607 | 1.98×10¹⁶ |
| 900 | 10¹⁹ | −0.335 | +521 | +537 | +506 | +521 | +503 | 6.58×10¹⁶ |
| 900 | 3×10¹⁹ | −0.249 | +427 | +442 | +411 | +427 | +409 | 1.96×10¹⁷ |
| 900 | 10²⁰ | −0.153 | +324 | +338 | +307 | +323 | +307 | 6.43×10¹⁷ |
| 900 | 3×10²⁰ | −0.061 | +232 | +242 | +212 | +228 | +216 | 1.83×10¹⁸ |
| 900 | 10²¹ | +0.059 | +143 | +136 | +106 | +126 | +122 | 5.12×10¹⁸ |

With four different tenths of the k-points left out of the fit, the mean S at 300 K and 10¹⁹ holes per cm³ is +425.7, +425.0, +425.1 and +425.7.

With electrons, BoltzTraP2's sums give the following, with S in μV/K:

| T (K) | Net doping per cm³ | Fermi level into the band (eV) | S xx | S yy | S zz | Mean S | Mean S in the second model | σ/τ (S/(m s)) |
| --- | --- | --- | --- | --- | --- | --- | --- | --- |
| 300 | 10¹⁷ | −0.182 | −781 | −797 | −801 | −800 | −771 | 2.40×10¹⁵ |
| 300 | 3×10¹⁷ | −0.154 | −686 | −702 | −706 | −705 | −677 | 7.19×10¹⁵ |
| 300 | 10¹⁸ | −0.123 | −582 | −598 | −602 | −602 | −573 | 2.40×10¹⁶ |
| 300 | 3×10¹⁸ | −0.094 | −488 | −504 | −508 | −507 | −479 | 7.18×10¹⁶ |
| 300 | 10¹⁹ | −0.062 | −384 | −400 | −404 | −404 | −376 | 2.39×10¹⁷ |
| 300 | 3×10¹⁹ | −0.032 | −290 | −306 | −310 | −309 | −284 | 7.13×10¹⁷ |
| 300 | 10²⁰ | +0.004 | −188 | −203 | −208 | −208 | −188 | 2.33×10¹⁸ |
| 300 | 3×10²⁰ | +0.050 | −97 | −110 | −116 | −117 | −107 | 6.55×10¹⁸ |
| 300 | 10²¹ | +0.147 | −36 | −27 | −30 | −25 | −15 | 1.58×10¹⁹ |
| 600 | 10¹⁷ | −0.413 | −844 | −851 | −853 | −852 | −838 | 1.98×10¹⁵ |
| 600 | 3×10¹⁷ | −0.356 | −749 | −757 | −758 | −758 | −743 | 5.93×10¹⁵ |
| 600 | 10¹⁸ | −0.294 | −645 | −653 | −654 | −654 | −639 | 1.98×10¹⁶ |
| 600 | 3×10¹⁸ | −0.237 | −551 | −558 | −560 | −559 | −545 | 5.92×10¹⁶ |
| 600 | 10¹⁹ | −0.174 | −447 | −454 | −456 | −455 | −441 | 1.97×10¹⁷ |
| 600 | 3×10¹⁹ | −0.116 | −352 | −360 | −361 | −361 | −346 | 5.88×10¹⁷ |
| 600 | 10²⁰ | −0.049 | −250 | −256 | −257 | −256 | −243 | 1.92×10¹⁸ |
| 600 | 3×10²⁰ | +0.022 | −159 | −162 | −161 | −161 | −150 | 5.41×10¹⁸ |
| 600 | 10²¹ | +0.139 | −83 | −74 | −58 | −57 | −47 | 1.37×10¹⁹ |
| 900 | 10¹⁷ | −0.659 | −888 | −885 | −878 | −879 | −867 | 1.63×10¹⁵ |
| 900 | 3×10¹⁷ | −0.574 | −793 | −791 | −784 | −784 | −772 | 4.89×10¹⁵ |
| 900 | 10¹⁸ | −0.481 | −689 | −687 | −680 | −680 | −669 | 1.63×10¹⁶ |
| 900 | 3×10¹⁸ | −0.395 | −595 | −592 | −585 | −586 | −574 | 4.89×10¹⁶ |
| 900 | 10¹⁹ | −0.302 | −491 | −488 | −481 | −482 | −470 | 1.63×10¹⁷ |
| 900 | 3×10¹⁹ | −0.215 | −397 | −394 | −387 | −387 | −376 | 4.85×10¹⁷ |
| 900 | 10²⁰ | −0.117 | −294 | −290 | −282 | −283 | −272 | 1.59×10¹⁸ |
| 900 | 3×10²⁰ | −0.019 | −204 | −197 | −186 | −187 | −176 | 4.48×10¹⁸ |
| 900 | 10²¹ | +0.124 | −117 | −101 | −78 | −82 | −72 | 1.18×10¹⁹ |

With four different tenths of the k-points left out of the fit, the mean S at 300 K and 10¹⁹ electrons per cm³ is −403.5, −403.5, −403.4 and −403.5.

### Limits

The error bar on a Seebeck coefficient from the bands alone is its largest change when a tenth of the k-points is left out of the fit. That covers the sampling alone, and not the functional or the model. Along [1 0 2] and (−0.27, 0.94, −0.18) the holes' mass is over 3, so their motion that way would be by hopping, and band transport's values along it aren't to be believed. Along (0.97, 0.19, −0.14) and (−0.23, 0.91, −0.36) the electrons' mass is over 3, so their motion that way would be by hopping, and band transport's values along it aren't to be believed. Spin–orbit coupling is left out of S3, though heavy elements make up much of a band edge in the run that relaxed the cell, so that side's mass is uncertain. No power factor is given. It would need the static permittivity and the elastic constants of this cell from DFT. The bands are taken as rigid, and as they are at 0 K. Whether the crystal can be doped so far, or survives these temperatures, isn't decided here.
